# Simulated properties of K8MnZn2Co2Cu2PtF24, polymorph S366

The nominal charges in K8MnZn2Co2Cu2PtF24 are K +1, Mn +2, Zn +2, Co +2, Cu +2, Pt +2 and F -1. A structure search gave the polymorphs and their orderings their names. “The learned potential” is the interatomic potential of that search. Our DFT code, like VASP, is a plane-wave DFT code. r²SCAN+EpsX is a hybrid whose share of exact exchange is set by the crystal's calculated ε∞. These logs supplement a report on the compound, whose other calculations supply the inputs that aren't derived here.

S343, an ordered state of polymorph S366, as relaxed in r²SCAN+rVV10 with no U, in fractional coordinates:
C2; a 19.366, b 5.729, c 9.997, α 90.0, β 101.5, γ 90.0
K 4c 0.193 0.784 0.059
K 4c 0.430 0.275 0.326
K 4c 0.065 0.343 0.181
K 4c 0.190 0.304 0.564
Mn 2b 0.000 0.294 0.500
Zn 4c 0.247 0.300 0.250
Co 4c 0.126 0.811 0.373
Cu 4c 0.128 0.272 0.868
Pt 2a 0.000 0.893 0.000
F 4c 0.063 0.458 0.926
F 4c 0.192 0.558 0.805
F 4c 0.193 0.062 0.807
F 4c 0.081 0.925 0.908
F 4c 0.187 0.283 0.059
F 4c 0.430 0.783 0.320
F 4c 0.068 0.870 0.177
F 4c 0.063 0.045 0.435
F 4c 0.188 0.063 0.323
F 4c 0.185 0.560 0.305
F 4c 0.061 0.557 0.424
F 4c 0.189 0.806 0.561
K has 8 to 12 F at 2.47–3.07 Å (uncounted ones from 2.99); Mn has 6 F at 2.02–2.14 Å; Zn has 6 F at 1.97–2.06 Å; Co has 6 F at 2.00–2.08 Å; Cu has 4 F at 1.84–2.02 Å; Pt has 4 F at 1.97–2.00 Å.
By those neighbours, the K polyhedra share corners, edges and faces with one another and form a three-dimensional network; no two Mn share an anion; no two Zn share an anion; no two Co share an anion; no two Cu share an anion; no two Pt share an anion. All the bonds between cations and anions together form a three-dimensional network.

A calculation below may use another cell or other axes, or relax the structure again.

## Magnetism of K8MnZn2Co2Cu2PtF24, polymorph S366

These runs look for the magnetic ground state. They fix a Hubbard U, try several fillings of the open shells, and go on to compare spin orders where there are any to compare.

Starting structure, polymorph S366 (state S399), as r²SCAN+rVV10 relaxed it
atoms  volume (Å³ an atom)
40     13.599

Our DFT code, linear response in r²SCAN+U, polymorph S366, in a first state, with U in = Co 4.0 eV, Cu 4.0 eV, Mn 4.0 eV, Pt 4.0 eV, cell repeated 2×1×1
Crystal: 80 atoms, lattice volume = 1087.958 Å³
Mn (atom 32 and its equivalents): n₀ = 5.1781, χ₀ = -0.0337 eV⁻¹, χ = -0.0309 eV⁻¹, U = 2.628 eV
Co (atom 33 and its equivalents): n₀ = 7.1649, χ₀ = -0.0349 eV⁻¹, χ = -0.0308 eV⁻¹, U = 3.739 eV
Co (atom 34 and its equivalents): n₀ = 7.1655, χ₀ = -0.0353 eV⁻¹, χ = -0.0312 eV⁻¹, U = 3.756 eV
Cu (atom 35 and its equivalents): n₀ = 9.1476, χ₀ = -0.0510 eV⁻¹, χ = -0.0475 eV⁻¹, U = 1.467 eV
Cu (atom 36 and its equivalents): n₀ = 9.1464, χ₀ = -0.0505 eV⁻¹, χ = -0.0471 eV⁻¹, U = 1.427 eV
Pt (atom 39 and its equivalents): n₀ = 8.4441, χ₀ = -0.1160 eV⁻¹, χ = -0.0871 eV⁻¹, U = 2.855 eV

Mean energy of the shell's filled levels (eV), polymorph S366, and the U at which r²SCAN+U meets HSE06: U in + (HSE06 − at U in) / (at U in + 1 − at U in)
element  measured from                      HSE06  at U in  at U in + 1  U (eV)
Cu       the mean of the filled F p levels  0.713  -0.463   -1.063       2.04

Our DFT code, linear response in r²SCAN+U, polymorph S366, in the lowest state of the search below, with U in = Co 3.75 eV, Cu 2.04 eV, Mn 2.63 eV, Pt 2.85 eV, cell repeated 2×1×1
Crystal: 80 atoms, lattice volume = 1087.958 Å³
Mn (atom 32 and its equivalents): n₀ = 5.1933, χ₀ = -0.0400 eV⁻¹, χ = -0.0357 eV⁻¹, U = 2.978 eV
Co (atom 33 and its equivalents): n₀ = 7.1676, χ₀ = -0.0364 eV⁻¹, χ = -0.0319 eV⁻¹, U = 3.811 eV
Co (atom 34 and its equivalents): n₀ = 7.1686, χ₀ = -0.0369 eV⁻¹, χ = -0.0323 eV⁻¹, U = 3.843 eV
Cu (atom 35 and its equivalents): n₀ = 9.1709, χ₀ = -0.0610 eV⁻¹, χ = -0.0549 eV⁻¹, U = 1.809 eV
Cu (atom 36 and its equivalents): n₀ = 9.1699, χ₀ = -0.0606 eV⁻¹, χ = -0.0547 eV⁻¹, U = 1.777 eV
Pt (atom 39 and its equivalents): n₀ = 8.4425, χ₀ = -0.1278 eV⁻¹, χ = -0.0938 eV⁻¹, U = 2.826 eV

U by element, polymorph S366. The U used comes from the state before the last search, as the mean over that element's sites, and the last column is how far it moves when recalculated in that search's lowest state
element  U used (eV)  from              change (eV)
Co       3.75         linear response   0.08
Cu       2.04         matched to HSE06  -0.25
Mn       2.63         linear response   0.35
Pt       2.85         linear response   -0.02
Cu's change is to a value by linear response, so it mixes two definitions of U

Occupation-matrix control in r²SCAN+U, polymorph S366, Mn with 5 electrons: 5 of 5 starts converged (the shell has 1 high-spin filling), and the lowest 5 are listed
start                        above lowest (eV an ion)  gap (eV)  moments (μB)
↑ z2 xz yz x2-y2 xy, ↓ none  0.0000                    1.68      Mn +4.20 Co +2.63,+2.63 Cu +0.78,+0.78 Pt +0.02
↑ xz yz x2-y2 xy, ↓ xz       2.3634                    0.45      Mn +2.56 Co +2.63,+2.63 Cu +0.78,+0.78 Pt +0.02
↑ xz yz x2-y2 xy, ↓ yz       2.4196                    0.43      Mn +2.56 Co +2.63,+2.63 Cu +0.78,+0.78 Pt +0.01
↑ xz yz xy, ↓ xz xy          3.4124                    0.96      Mn +0.87 Co +2.63,+2.63 Cu +0.78,+0.78 Pt +0.01
↑ xz yz xy, ↓ xz yz          3.4439                    0.95      Mn +0.87 Co +2.63,+2.63 Cu +0.78,+0.78 Pt +0.01

Occupation-matrix control in r²SCAN+U, polymorph S366, Co with 7 electrons: 12 of 12 starts converged (the shell has 10 high-spin fillings), and the lowest 10 are listed
start                            above lowest (eV an ion)  gap (eV)  moments (μB)
↑ z2 xz yz x2-y2 xy, ↓ x2-y2 xy  0.0000                    1.68      Mn +4.20 Co +2.63,+2.63 Cu +0.78,+0.78 Pt +0.02
↑ z2 xz yz x2-y2 xy, ↓ xz yz     0.1676                    1.71      Mn +4.20 Co +2.63,+2.63 Cu +0.78,+0.78 Pt +0.02
↑ z2 xz yz x2-y2 xy, ↓ xz xy     0.1679                    1.56      Mn +4.20 Co +2.63,+2.63 Cu +0.78,+0.78 Pt +0.02
↑ z2 xz yz x2-y2 xy, ↓ yz xy     0.1838                    1.64      Mn +4.20 Co +2.63,+2.63 Cu +0.78,+0.78 Pt +0.02
↑ z2 xz yz x2-y2 xy, ↓ z2 yz     0.7412                    1.59      Mn +4.19 Co +2.64,+2.65 Cu +0.77,+0.75 Pt +0.02
↑ z2 xz yz x2-y2 xy, ↓ yz x2-y2  0.7412                    1.59      Mn +4.19 Co +2.64,+2.65 Cu +0.77,+0.75 Pt +0.02
↑ z2 xz yz x2-y2 xy, ↓ z2 xy     0.7479                    1.41      Mn +4.20 Co +2.64,+2.64 Cu +0.76,+0.77 Pt +0.02
↑ z2 xz yz x2-y2 xy, ↓ z2 xz     0.7600                    1.49      Mn +4.19 Co +2.64,+2.65 Cu +0.75,+0.77 Pt +0.02
↑ z2 xz yz x2-y2 xy, ↓ xz x2-y2  0.7600                    1.49      Mn +4.19 Co +2.64,+2.65 Cu +0.75,+0.77 Pt +0.02
↑ z2 xz yz xy, ↓ xz yz xy        0.9563                    1.81      Mn +4.19 Co +0.90,+0.89 Cu +0.78,+0.78 Pt +0.02

Occupation-matrix control in r²SCAN+U, polymorph S366, Cu with 9 electrons: 5 of 5 starts converged (the shell has 5 high-spin fillings), and the lowest 5 are listed
start                                  above lowest (eV an ion)  gap (eV)  moments (μB)
↑ z2 xz yz x2-y2 xy, ↓ xz yz x2-y2 xy  0.0000                    1.69      Mn +4.20 Co +2.63,+2.63 Cu +0.78,+0.78 Pt +0.02
↑ z2 xz yz x2-y2 xy, ↓ z2 xz yz xy     0.0000                    1.69      Mn +4.20 Co +2.63,+2.63 Cu +0.78,+0.78 Pt +0.02
↑ z2 xz yz x2-y2 xy, ↓ z2 xz yz x2-y2  0.0000                    1.69      Mn +4.20 Co +2.63,+2.63 Cu +0.78,+0.78 Pt +0.02
↑ z2 xz yz x2-y2 xy, ↓ z2 yz x2-y2 xy  1.1863                    0.33      Mn +4.20 Co +2.63,+2.63 Cu +0.85,+0.85 Pt +0.01
↑ z2 xz yz x2-y2 xy, ↓ z2 xz x2-y2 xy  1.2985                    0.20      Mn +4.20 Co +2.63,+2.63 Cu +0.84,+0.84 Pt +0.01

Occupation-matrix control in r²SCAN+U, polymorph S366, Pt with 8 electrons: 12 of 12 starts converged, and the lowest 12 end within 1 meV an ion of each other
above lowest (eV an ion)  gap (eV)  moments (μB)
0.0000                    1.68      Mn +4.20 Co +2.63,+2.63 Cu +0.78,+0.78 Pt +0.02

U-ramping in r²SCAN+U, polymorph S366
share of U  E (eV)        gap (eV)
0           -78423.85325  0.534
0.1         -78423.56952  0.627
0.2         -78423.29398  0.729
0.4         -78422.76253  0.956
0.6         -78422.25288  1.195
0.8         -78421.76206  1.438
1           -78421.28829  1.68

The routes to the ground state at that U, polymorph S366. Each is named for its start, which the run is free to leave. The fillings tried have the nominal charge's count of electrons, or one within an electron of it. Where none of them beat the state that the search began with, an element's lowest filling is that state's
route                          E (eV)        gap (eV)  moments (μB)
lowest of all                  -78421.36908  1.779     Mn +4.20 Co +2.62,+2.62 Cu -0.76,-0.76 Pt +0.01
each element's lowest filling  -78421.28835  1.681     Mn +4.20 Co +2.63,+2.63 Cu +0.78,+0.78 Pt +0.02
Our code's search              -78421.36908  1.779     Mn +4.20 Co +2.62,+2.62 Cu -0.76,-0.76 Pt +0.01
U-ramping                      -78421.28829  1.68      Mn +4.20 Co +2.63,+2.63 Cu +0.78,+0.78 Pt +0.02

Unlike fillings after relaxation of the cell and atoms in r²SCAN+U+D4, polymorph S366. The spin orders are calculated on filling 1
state      atoms  volume (Å³ an atom)  space group  E (eV)        gap (eV)  moments (μB)
filling 1  40     13.802               P1           -78423.25051  1.856     Mn +4.22 Co +2.65,+2.65 Cu +0.78,+0.78 Pt +0.02
filling 2  40     13.79                P1           -78422.96501  1.866     Mn +4.21 Co +2.63,+2.64 Cu +0.78,+0.78 Pt +0.02
filling 3  40     13.7                 P1           -78421.41167  1.989     Mn +4.20 Co +0.90,+0.89 Cu +0.78,+0.78 Pt +0.02

The same in HSE06+D4, polymorph S366
state      E (eV)        gap (eV)  moments (μB)
filling 1  -78297.75072  3.292     Mn +4.22 Co +2.64,+2.64 Cu +0.81,+0.81 Pt +0.01
filling 2  -78297.71487  3.285     Mn +4.21 Co +2.63,+2.64 Cu +0.81,+0.81 Pt +0.01
filling 3  -78295.73877  3.492     Mn +4.20 Co +0.89,+0.88 Cu +0.81,+0.81 Pt +0.01

The primitive cell to which the supercells and wavevectors below refer, and its spins, polymorph S366
a =   5.7544   0.0025  -0.0021  (Å; length 5.754)
b =  -0.0002  10.0601   0.0370  (Å; length 10.060)
c =   2.8731  -1.8897   9.5290  (Å; length 10.130)
element  fractional position   moment (μB)
Mn       0.6676 0.2227 0.9826  +4.22
Co       0.0530 0.0963 0.2326  +2.65
Co       0.5491 0.5991 0.2400  +2.65
Cu       0.1995 0.7155 0.9903  +0.78
Cu       0.4557 0.9805 0.4787  +0.78

Collinear spin orders in r²SCAN+U, polymorph S366: the lowest 14 of 27, each against parallel spins in its own supercell (rows of the matrix on the primitive cell)
supercell    spins       above parallel (meV a primitive cell)  gap (eV)
100/010/002  uuuudddddu  -119.503                               2.15
100/010/001  udduu       -118.272                               2.10
101/010/002  uuuddduudd  -104.083                               2.07
110/020/001  uddduduuud  -89.571                                2.18
100/010/001  uuudd       -89.147                                1.93
101/010/002  uuuuuddddd  -88.511                                2.15
101/010/002  uuduuududd  -80.496                                2.01
100/010/001  udddu       -77.850                                2.08
100/010/001  uddud       -77.430                                2.08
100/010/001  ududu       -73.541                                2.11
101/010/002  uddddduuuu  -73.288                                2.15
110/020/001  uuuudddddu  -72.731                                2.16
101/010/002  uuuuuddduu  -70.479                                2.10
100/010/001  uduuu       -66.787                                2.05

The order that is called the lowest from here on, polymorph S366
uuuudddddu in 100/010/002

Our DFT code, HSE06, polymorph S366, the lowest order, run in supercell 100/010/002
Crystal: 80 atoms, lattice volume = 1104.193 Å³
Magnetization: 0.0000 μB (369.0000 up, 369.0000 down)
Absolute magnetization: 25.7562 μB (∫|ρ↑−ρ↓|, with the PAW one-centre terms)
E sigma→0 (E₀):  -156587.402580 eV

Our DFT code, HSE06, polymorph S366, a rival (udduu in 100/010/001), run in supercell 100/010/002
Crystal: 80 atoms, lattice volume = 1104.193 Å³
Magnetization: 2.0000 μB (370.0000 up, 368.0000 down)
Absolute magnetization: 25.7700 μB (∫|ρ↑−ρ↓|, with the PAW one-centre terms)
E sigma→0 (E₀):  -156587.401295 eV

That rival above the lowest order, polymorph S366. It is the closest among the orders that fit one supercell with the lowest, kept their moments before the hybrid and differ from it in the fitted pairs' alignments. The hybrid's difference is rounded to a hundredth of a meV
functional  meV a primitive cell
r²SCAN+U    1.231
HSE06       0.640

Classical Monte Carlo on the fitted couplings, without anisotropy, polymorph S366. Those that aren't determined keep the damped fit's own values. The order parameter m is the root of the spins' share in their strongest wavevector, and the other columns are the largest cell's. χ is from the net moment's mean square with nothing subtracted, so in a cell with a net moment it grows with the cell
T (K)  m, 480 spins  m, 1800 spins  m, 4480 spins  C (k_B a spin)  χ (μB/T a spin)  net moment / saturation  wavevector
12.5   0.869         0.867          0.862          0.98            0.0109           0.005                    0 0 0.5
16.6   0.803         0.812          0.820          1.10            0.00976          0.005                    0 0 0.5
20.5   0.770         0.754          0.760          1.15            0.00996          0.006                    0 0 0.5
27.2   0.675         0.690          0.664          1.09            0.00969          0.007                    0 0 0.5
36     0.514         0.501          0.494          1.43            0.0088           0.007                    0 0 0.5
47.8   0.331         0.203          0.147          1.43            0.0112           0.010                    0 0 0.375
59.1   0.249         0.148          0.101          1.11            0.0113           0.011                    0 0 0.375
77     0.213         0.122          0.081          0.59            0.0103           0.012                    0 0.125 0.625
97.1   0.200         0.112          0.074          0.42            0.00864          0.012                    0 0.125 0.125

Peaks in that Monte Carlo, polymorph S366
spins  peak of m's variance (K)  maximum of smoothed C (K)  its height (k_B a spin)
480    30.1                      44.6                       1.43
1800   37.97                     38.7                       1.50
4480   39.27                     38.7                       1.68
peak of m's variance for 8 sets of couplings drawn from the fit's errors, each cooled through half as many temperatures, 480 spins (K): 16.38, 40.93, 39.16, 38.88, 44.01, 25.86, 36.03, 33.15
their standard deviation (K): 9.1
m at the lowest temperature (2 K), from the smallest cell to the largest: 0.980, 0.980, 0.979
the largest cell's strongest wavevector at the 43 temperatures below the peak: 0 0 0.5 at 43
its highest m there: 0.979

The lowest order after its own relaxation in r²SCAN+U+D4, polymorph S366. A supercell has its own k-mesh, so this energy doesn't compare with the primitive cell's
state         atoms  volume (Å³ an atom)  space group  E (eV)         gap (eV)  moments (μB)
lowest order  80     13.779               P1           -156846.74413  2.113     Mn +4.21,-4.21 Co +2.62,+2.63,-2.62,-2.63 Cu +0.77,-0.77,-0.77,+0.77 Pt +0.01,-0.01



Our DFT code, the lowest of the runs with spin–orbit coupling, polymorph S366. Fully relativistic potentials give this energy a zero of its own.
r²SCAN+U gives a shell that isn't half full too little orbital moment, in an f shell by several times, so its orbital and total moments here are unreliable
Magnetization: |M| = 0.0000 μB,  M = (-0.0000, -0.0000, -0.0000) μB
E sigma→0 (E₀):  -156759.675524 eV
--- Hubbard shell moments (per corrected site; Tr N in electrons; μ in μ_B) ---
  shell 0 (Mn): Tr N=5.1914  μ_S=(+3.3470, +0.2040, -3.3732)  μ_L=(+0.0002, -0.0000, -0.0002)  μ=(+3.3473, +0.2040, -3.3735)
  shell 1 (Co): Tr N=7.1707  μ_S=(+1.9683, +0.1200, -1.9835)  μ_L=(+0.0638, +0.0074, -0.0650)  μ=(+2.0321, +0.1274, -2.0486)
  shell 2 (Co): Tr N=7.1686  μ_S=(+1.9704, +0.1201, -1.9858)  μ_L=(+0.0666, +0.0034, -0.0691)  μ=(+2.0370, +0.1236, -2.0549)
  shell 3 (Cu): Tr N=9.1813  μ_S=(+0.5294, +0.0323, -0.5333)  μ_L=(+0.0680, +0.0097, -0.0551)  μ=(+0.5974, +0.0420, -0.5885)
  shell 4 (Cu): Tr N=9.1805  μ_S=(-0.5293, -0.0319, +0.5333)  μ_L=(-0.0187, +0.0235, +0.0085)  μ=(-0.5480, -0.0084, +0.5418)
  (the other shells' lines are left out)

Our DFT code, high-frequency dielectric tensor by linear response in HSE06, polymorph S366, and the hybrid's share of exact exchange
  2.241    0.001    0.001
  0.001    2.307    0.014
  0.001    0.014    2.302
3 / trace = 3 / 6.851 = 0.438
Our DFT code warned that the k-mesh looks too coarse for this response.

On the structure relaxed in r2SCAN+EpsX+D4, polymorph S366 (80 atoms, P1, 13.406 Å³ an atom). The gaps are between the points of a coarse k-mesh, and so are upper limits
method and order                E (eV)         gap (eV)  net moment (μB)  moments (μB)
r2SCAN+EpsX+D4, lowest order    -156776.68827  7.955     0.0              Mn +4.27,-4.27 Co +2.68,+2.69,-2.68,-2.69 Cu +0.87,-0.87,-0.87,+0.87 Pt +0.00,-0.00
r2SCAN+EpsX+D4, parallel spins  -156776.55699  7.934     26.0             Mn +4.27,+4.27 Co +2.69,+2.69,+2.69,+2.69 Cu +0.87,+0.87,+0.87,+0.87 Pt +0.01,+0.01
HSE06+D4, lowest order          -156595.41859  3.539     0.0              Mn +4.19,-4.19 Co +2.61,+2.62,-2.61,-2.62 Cu +0.80,-0.80,-0.80,+0.80 Pt +0.01,-0.01

The lowest order's own cell after that relaxation, and its moments over 0.3 μB, polymorph S366
a =   5.7031   0.0031  -0.0009  (Å; length 5.703)
b =   0.0009   9.9547   0.0215  (Å; length 9.955)
c =  -0.0047  -3.7710  18.8820  (Å; length 19.255)
element  fractional position   moment (μB)
Mn       0.1583 0.2220 0.4913  +4.27
Co       0.1694 0.0964 0.1161  +2.68
Co       0.6693 0.5990 0.1199  +2.69
Cu       0.6952 0.7153 0.4959  +0.87
Cu       0.6955 0.9806 0.2386  -0.86
Mn       0.6583 0.2220 0.9913  -4.27
Co       0.6694 0.0964 0.6161  -2.68
Co       0.1693 0.5990 0.6199  -2.69
Cu       0.1952 0.7153 0.9959  -0.87
Cu       0.1954 0.9806 0.7386  +0.86

### Limits

An order is the lowest only among the collinear ones that were tried, and on the one state of the open shells that they started from. Any temperature is for classical spins with fitted couplings. For an open f shell that isn't half filled, those leave out the shell's large anisotropy, and the temperature is no prediction.

## Thermal expansion and heat capacity of polymorph S366

The phonons here are calculated in the learned interatomic potential that was used for the structure search.

A harmonic crystal doesn't expand. A real one does because its frequencies change with strain, so that straining it can lower the phonons' free energy at the cost of some elastic energy. Two routes are taken. The first expands to first order about the static structure, which gives every direction. The second finds the least of the free energy over several volumes, which also gives the bulk modulus against temperature, but it keeps the static shape of the cell at each volume. Neither includes the change of frequency that the phonons' own amplitudes bring.

### Polymorph S366

The structure (C2, 40 atoms) was taken from DFT and relaxed again in the learned potential, since phonons need a structure at rest in the forces that are used. Its volume went from 13.587 to 13.679 Å³ per atom, a change of 0.7%, and the furthest that an atom moved within the cell was 0.095 Å. The conventional cell is then a = 19.437, b = 5.750 and c = 9.993 Å, with α = 90.0°, β = 101.5° and γ = 90.0°.

The force constants come from moving each of the 40 atoms of the primitive cell by ±0.02 Å along three axes, in a supercell of 400 atoms whose shortest repeat is 19.0 Å. On a mesh of 10×6×6 wave vectors, which avoids Γ, the frequencies reach 17.63 THz and average 6.74 THz. The lowest is 0.33 THz, so none is imaginary.

The mesh's modes are spread as follows, per atom of the crystal. Each mode is divided among the elements by their shares of its kinetic energy.

| Frequency (THz) | All | F | K | Mn | Co | Cu | Zn | Pt |
| --- | --- | --- | --- | --- | --- | --- | --- | --- |
| 0.00 to 0.59 | 0.0014 | 0.0005 | 0.0003 | 0.0001 | 0.0001 | 0.0001 | 0.0001 | 0.0002 |
| 0.59 to 1.18 | 0.0133 | 0.0046 | 0.0032 | 0.0004 | 0.0009 | 0.0011 | 0.0010 | 0.0022 |
| 1.18 to 1.76 | 0.0839 | 0.0375 | 0.0212 | 0.0009 | 0.0021 | 0.0033 | 0.0026 | 0.0163 |
| 1.76 to 2.35 | 0.1296 | 0.0587 | 0.0387 | 0.0017 | 0.0035 | 0.0064 | 0.0053 | 0.0153 |
| 2.35 to 2.94 | 0.1715 | 0.0690 | 0.0701 | 0.0032 | 0.0054 | 0.0095 | 0.0074 | 0.0068 |
| 2.94 to 3.53 | 0.2743 | 0.0880 | 0.1446 | 0.0036 | 0.0070 | 0.0149 | 0.0107 | 0.0054 |
| 3.53 to 4.11 | 0.2574 | 0.0964 | 0.1154 | 0.0045 | 0.0103 | 0.0131 | 0.0123 | 0.0054 |
| 4.11 to 4.70 | 0.2049 | 0.1067 | 0.0638 | 0.0040 | 0.0076 | 0.0099 | 0.0094 | 0.0035 |
| 4.70 to 5.29 | 0.2151 | 0.1241 | 0.0523 | 0.0047 | 0.0078 | 0.0116 | 0.0109 | 0.0038 |
| 5.29 to 5.88 | 0.1978 | 0.1254 | 0.0290 | 0.0054 | 0.0092 | 0.0119 | 0.0146 | 0.0023 |
| 5.88 to 6.47 | 0.2185 | 0.1392 | 0.0204 | 0.0085 | 0.0118 | 0.0121 | 0.0245 | 0.0021 |
| 6.47 to 7.05 | 0.1654 | 0.1124 | 0.0116 | 0.0076 | 0.0138 | 0.0069 | 0.0114 | 0.0018 |
| 7.05 to 7.64 | 0.1415 | 0.0918 | 0.0075 | 0.0061 | 0.0194 | 0.0081 | 0.0079 | 0.0008 |
| 7.64 to 8.23 | 0.1319 | 0.0902 | 0.0079 | 0.0045 | 0.0137 | 0.0068 | 0.0080 | 0.0007 |
| 8.23 to 8.82 | 0.0968 | 0.0658 | 0.0050 | 0.0048 | 0.0084 | 0.0064 | 0.0059 | 0.0005 |
| 8.82 to 9.40 | 0.0908 | 0.0605 | 0.0042 | 0.0062 | 0.0078 | 0.0062 | 0.0058 | 0.0002 |
| 9.40 to 9.99 | 0.0669 | 0.0535 | 0.0029 | 0.0024 | 0.0036 | 0.0017 | 0.0023 | 0.0005 |
| 9.99 to 10.58 | 0.0311 | 0.0265 | 0.0002 | 0.0008 | 0.0021 | 0.0005 | 0.0009 | 0.0001 |
| 10.58 to 11.17 | 0.0431 | 0.0378 | 0.0002 | 0.0008 | 0.0027 | 0.0004 | 0.0010 | 0.0001 |
| 11.17 to 11.76 | 0.0328 | 0.0286 | 0.0001 | 0.0004 | 0.0018 | 0.0004 | 0.0014 | 0.0000 |
| 11.76 to 12.34 | 0.0446 | 0.0392 | 0.0001 | 0.0003 | 0.0021 | 0.0007 | 0.0022 | 0.0000 |
| 12.34 to 12.93 | 0.0574 | 0.0500 | 0.0001 | 0.0011 | 0.0031 | 0.0017 | 0.0013 | 0.0001 |
| 12.93 to 13.52 | 0.0229 | 0.0201 | 0.0001 | 0.0006 | 0.0008 | 0.0008 | 0.0005 | 0.0001 |
| 13.52 to 14.11 | 0.0329 | 0.0291 | 0.0002 | 0.0008 | 0.0011 | 0.0009 | 0.0005 | 0.0004 |
| 14.11 to 14.69 | 0.0418 | 0.0369 | 0.0002 | 0.0006 | 0.0009 | 0.0016 | 0.0011 | 0.0005 |
| 14.69 to 15.28 | 0.0318 | 0.0288 | 0.0002 | 0.0004 | 0.0011 | 0.0009 | 0.0003 | 0.0002 |
| 15.28 to 15.87 | 0.0399 | 0.0369 | 0.0001 | 0.0001 | 0.0010 | 0.0010 | 0.0001 | 0.0006 |
| 15.87 to 16.46 | 0.0403 | 0.0341 | 0.0001 | 0.0000 | 0.0004 | 0.0046 | 0.0001 | 0.0010 |
| 16.46 to 17.05 | 0.0918 | 0.0810 | 0.0002 | 0.0004 | 0.0003 | 0.0058 | 0.0004 | 0.0037 |
| 17.05 to 17.63 | 0.0286 | 0.0271 | 0.0001 | 0.0000 | 0.0002 | 0.0009 | 0.0000 | 0.0003 |

#### Heat capacity and entropy

With x = hν/kT, a mode adds k·x²eˣ/(eˣ − 1)² to the heat capacity, k[x/(eˣ − 1) − ln(1 − e⁻ˣ)] to the entropy, and hν/2 + kT ln(1 − e⁻ˣ) to the free energy. These are averaged over the mesh, and given per atom. The mean square frequency is 61.93 THz², which corresponds to a Debye temperature of (h/k)·√(5⟨ν²⟩/3) = 488 K.

| T (K) | Free energy (meV) | Energy (meV) | Entropy (k) | Cv (k) | Cv (J/(g K)) |
| --- | --- | --- | --- | --- | --- |
| 0 | 41.83 | 41.83 | 0.0000 | 0.0000 | 0.0000 |
| 30 | 41.77 | 42.01 | 0.0910 | 0.2490 | 0.0594 |
| 40 | 41.65 | 42.31 | 0.1903 | 0.4554 | 0.1086 |
| 50 | 41.43 | 42.79 | 0.3154 | 0.6741 | 0.1608 |
| 75 | 40.36 | 44.80 | 0.6867 | 1.1746 | 0.2801 |
| 100 | 38.46 | 47.77 | 1.0805 | 1.5628 | 0.3727 |
| 125 | 35.72 | 51.47 | 1.4620 | 1.8534 | 0.4420 |
| 150 | 32.18 | 55.71 | 1.8202 | 2.0724 | 0.4943 |
| 200 | 22.92 | 65.33 | 2.4606 | 2.3689 | 0.5650 |
| 250 | 11.11 | 75.96 | 3.0103 | 2.5503 | 0.6082 |
| 300 | −2.91 | 87.21 | 3.4863 | 2.6667 | 0.6360 |
| 350 | −18.85 | 98.88 | 3.9036 | 2.7445 | 0.6546 |
| 400 | −36.48 | 110.83 | 4.2738 | 2.7987 | 0.6675 |
| 450 | −55.63 | 122.98 | 4.6058 | 2.8377 | 0.6768 |
| 500 | −76.13 | 135.27 | 4.9064 | 2.8666 | 0.6837 |
| 600 | −120.74 | 160.15 | 5.4327 | 2.9055 | 0.6929 |
| 700 | −169.54 | 185.30 | 5.8826 | 2.9297 | 0.6987 |
| 800 | −221.96 | 210.62 | 6.2749 | 2.9458 | 0.7025 |
| 900 | −277.56 | 236.06 | 6.6225 | 2.9569 | 0.7052 |
| 1000 | −336.00 | 261.58 | 6.9345 | 2.9649 | 0.7071 |

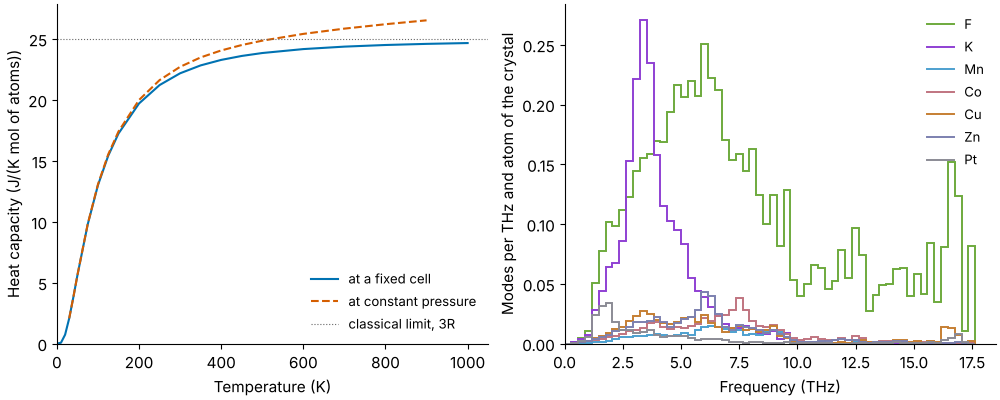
The lattice's heat capacity in S366 (left), and the density of the phonons from which it comes, divided among the elements by their shares of each mode's kinetic energy (right). The curve at constant pressure ends before the strain from warming passes 1.7% in the mean or 3% in one direction.

#### Stiffness

The cell was strained by ±0.6% in each of the six Voigt directions, with shears as engineering strains, and its atoms were relaxed each time. x, y and z are the Cartesian axes in which the conventional cell's unit vectors are a = (1.000, 0.000, −0.001), b = (0.000, 1.000, 0.000), c = (−0.199, 0.000, 0.980). Stresses are in GPa, and positive in tension.

| Strain | xx | yy | zz | yz | xz | xy | Energy (meV/atom) | Largest shift (Å) |
| --- | --- | --- | --- | --- | --- | --- | --- | --- |
| +xx | 0.675 | 0.261 | 0.315 | 0.000 | 0.026 | 0.000 | 0.175 | 0.013 |
| −xx | −0.693 | −0.275 | −0.328 | 0.000 | −0.027 | 0.000 | 0.178 | 0.014 |
| +yy | 0.261 | 0.615 | 0.268 | 0.000 | 0.001 | 0.000 | 0.160 | 0.006 |
| −yy | −0.275 | −0.640 | −0.277 | 0.000 | 0.002 | 0.000 | 0.164 | 0.006 |
| +zz | 0.314 | 0.269 | 0.750 | 0.000 | 0.020 | 0.000 | 0.193 | 0.020 |
| −zz | −0.329 | −0.276 | −0.776 | 0.000 | −0.023 | 0.000 | 0.199 | 0.023 |
| +yz | 0.000 | −0.001 | 0.001 | 0.140 | 0.000 | −0.020 | 0.037 | 0.018 |
| −yz | 0.000 | −0.001 | 0.001 | −0.140 | 0.000 | 0.020 | 0.037 | 0.018 |
| +xz | 0.026 | 0.000 | 0.021 | 0.000 | 0.194 | 0.000 | 0.051 | 0.020 |
| −xz | −0.026 | 0.000 | −0.023 | 0.000 | −0.195 | 0.000 | 0.051 | 0.020 |
| +xy | −0.002 | −0.003 | 0.000 | −0.020 | 0.001 | 0.173 | 0.046 | 0.010 |
| −xy | −0.002 | −0.003 | 0.000 | 0.020 | 0.001 | −0.173 | 0.046 | 0.010 |

Each column of the stiffness is the difference between two such stresses over 0.012. So C₁₁ = (0.675 − (−0.693))/0.012 = 114.1 GPa. Making the matrix symmetric and giving it the relaxed structure's symmetry changes no entry by more than 0.1 GPa.

| C (GPa) | xx | yy | zz | yz | xz | xy |
| --- | --- | --- | --- | --- | --- | --- |
| xx | 114.1 | 44.7 | 53.6 | 0.0 | 4.4 | 0.0 |
| yy | 44.7 | 104.6 | 45.4 | 0.0 | −0.1 | 0.0 |
| zz | 53.6 | 45.4 | 127.2 | 0.0 | 3.7 | 0.0 |
| yz | 0.0 | 0.0 | 0.0 | 23.3 | 0.0 | −3.4 |
| xz | 4.4 | −0.1 | 3.7 | 0.0 | 32.4 | 0.0 |
| xy | 0.0 | 0.0 | 0.0 | −3.4 | 0.0 | 28.8 |

Its least eigenvalue is 21.6 GPa, so it resists every strain. Its inverse is the compliance S, and one over the sum of S's upper left nine entries is the static bulk modulus under even pressure, 69.4 GPa.

#### Grüneisen parameters

The force constants were calculated again in each of the twelve strained cells. A mode with eigenvector e and angular frequency ω then has γᵢ = −⟨e|∂D/∂εᵢ|e⟩/(2ω²) = −∂ln ω/∂εᵢ, where D is the dynamical matrix, and its volume parameter is the mean of γ along x, y and z. The optical modes at Γ are these. Each tensor is given the relaxed structure's symmetry, since a supercell can have less. Modes within 0.005 THz share their mean. No separate long-range electric term is added to the phonons, so the splitting of longitudinal from transverse optical modes is missing at Γ and rough near it.

| Mode | THz | Mostly | γ xx | γ yy | γ zz | γ volume |
| --- | --- | --- | --- | --- | --- | --- |
| 4 | 1.41 | F 74% | −1.66 | −0.19 | 6.51 | 1.55 |
| 5 | 1.47 | F 44% | −0.41 | −0.59 | −1.47 | −0.82 |
| 6 | 1.80 | F 78% | 1.36 | −0.79 | 1.36 | 0.64 |
| 7 | 1.82 | K 36% | 2.29 | 1.93 | 2.28 | 2.17 |
| 8 | 1.95 | F 74% | −1.30 | 3.40 | −1.95 | 0.05 |
| 9 | 2.04 | K 50% | 2.02 | 1.72 | 4.57 | 2.77 |
| 10 | 2.06 | F 60% | −0.56 | −0.12 | 1.62 | 0.31 |
| 11 | 2.20 | F 61% | 1.94 | 0.25 | 3.16 | 1.78 |
| 12 | 2.32 | F 70% | 0.47 | −0.77 | 2.36 | 0.68 |
| 13 | 2.52 | F 45% | 2.42 | 2.67 | 3.26 | 2.79 |
| 14 | 2.66 | F 51% | 1.98 | 0.62 | 1.73 | 1.44 |
| 15 | 2.73 | K 45% | 1.49 | 1.43 | 1.46 | 1.46 |
| 16 | 2.73 | F 46% | 1.49 | 1.43 | 1.46 | 1.46 |
| 17 | 2.83 | K 42% | 1.69 | 2.02 | 3.25 | 2.32 |
| 18 | 2.92 | K 66% | 1.68 | 1.95 | 2.08 | 1.90 |
| 19 | 2.98 | K 62% | 0.94 | 4.23 | 1.71 | 2.29 |
| 20 | 3.05 | K 47% | 2.20 | 2.05 | 1.63 | 1.96 |
| 21 | 3.14 | K 76% | 2.19 | 2.17 | 2.11 | 2.16 |
| 22 | 3.16 | K 60% | 2.07 | 2.61 | 0.92 | 1.86 |
| 23 | 3.34 | F 47% | 1.72 | 1.59 | 1.43 | 1.58 |
| 24 | 3.36 | K 61% | 1.47 | 3.35 | 3.07 | 2.63 |
| 25 | 3.44 | K 72% | 1.85 | 2.65 | 2.74 | 2.41 |
| 26 | 3.49 | K 46% | 2.38 | 1.92 | 0.78 | 1.69 |
| 27 | 3.50 | K 64% | 2.08 | 1.06 | 1.36 | 1.50 |
| 28 | 3.54 | F 47% | 2.32 | 2.07 | 1.70 | 2.03 |
| 29 | 3.64 | K 48% | 1.25 | 2.41 | 0.58 | 1.41 |
| 30 | 3.65 | K 47% | 1.97 | 1.22 | 1.49 | 1.56 |
| 31 | 3.68 | K 48% | 1.54 | 2.48 | 2.69 | 2.24 |
| 32 | 3.70 | K 66% | 1.17 | 2.10 | 1.50 | 1.59 |
| 33 | 3.78 | F 51% | 1.50 | 1.43 | 2.20 | 1.71 |
| 34 | 3.83 | F 52% | 1.54 | 2.85 | 0.75 | 1.71 |
| 35 | 3.93 | F 56% | 0.74 | 2.05 | 1.50 | 1.43 |
| 36 | 4.02 | K 69% | 1.52 | 1.01 | 2.75 | 1.76 |
| 37 | 4.04 | K 52% | 3.37 | 1.28 | 2.41 | 2.35 |
| 38 | 4.07 | K 52% | 1.54 | 2.51 | 1.60 | 1.88 |
| 39 | 4.22 | F 60% | 1.50 | 1.33 | 2.38 | 1.73 |
| 40 | 4.24 | F 49% | 1.41 | 2.84 | 1.38 | 1.88 |
| 41 | 4.33 | K 49% | 1.66 | 1.87 | 2.63 | 2.05 |
| 42 | 4.42 | F 47% | 0.96 | 1.34 | 3.17 | 1.83 |
| 43 | 4.43 | F 55% | 0.60 | 0.49 | 1.91 | 1.00 |
| 44 | 4.49 | F 63% | 0.74 | 1.28 | 1.46 | 1.16 |
| 45 | 4.64 | F 52% | 1.03 | 1.51 | 1.31 | 1.29 |
| 46 | 4.66 | F 81% | 0.80 | 1.54 | 1.36 | 1.24 |
| 47 | 4.77 | F 68% | 1.06 | 1.49 | 1.67 | 1.41 |
| 48 | 4.79 | F 59% | 1.31 | 1.03 | 2.93 | 1.76 |
| 49 | 4.85 | F 45% | 1.80 | 1.57 | 2.52 | 1.97 |
| 50 | 5.00 | F 63% | 1.31 | 1.51 | 1.01 | 1.27 |
| 51 | 5.06 | F 46% | 1.15 | 1.48 | 2.27 | 1.64 |
| 52 | 5.15 | K 39% | 1.47 | 1.53 | 1.45 | 1.48 |
| 53 | 5.20 | F 51% | 1.13 | 1.08 | 1.79 | 1.33 |
| 54 | 5.23 | F 58% | 1.37 | 0.87 | 1.51 | 1.25 |
| 55 | 5.32 | F 51% | 1.17 | 0.76 | 3.04 | 1.66 |
| 56 | 5.38 | F 62% | 1.71 | 1.23 | 1.80 | 1.58 |
| 57 | 5.41 | F 58% | 0.96 | 0.53 | 2.05 | 1.18 |
| 58 | 5.50 | F 73% | 1.16 | 0.48 | 1.47 | 1.04 |
| 59 | 5.56 | F 65% | 1.20 | 0.99 | 1.83 | 1.34 |
| 60 | 5.76 | F 59% | 1.47 | 1.29 | 0.93 | 1.23 |
| 61 | 5.81 | F 46% | 0.84 | 0.44 | 0.68 | 0.65 |
| 62 | 5.84 | F 56% | 1.25 | 1.15 | 1.36 | 1.25 |
| 63 | 5.86 | F 64% | 1.17 | 0.66 | 1.13 | 0.99 |
| 64 | 5.96 | F 63% | 1.37 | 0.85 | 1.20 | 1.14 |
| 65 | 6.01 | F 75% | 0.85 | 0.73 | 1.18 | 0.92 |
| 66 | 6.07 | F 65% | 1.07 | 0.63 | 1.29 | 1.00 |
| 67 | 6.14 | F 46% | 1.16 | 0.95 | 1.19 | 1.10 |
| 68 | 6.27 | F 46% | 1.25 | 1.02 | 1.33 | 1.20 |
| 69 | 6.29 | F 54% | 0.66 | 0.16 | 1.82 | 0.88 |
| 70 | 6.31 | F 63% | 0.75 | 0.49 | 0.34 | 0.53 |
| 71 | 6.45 | F 69% | 1.03 | 1.18 | 0.93 | 1.05 |
| 72 | 6.57 | F 66% | 1.22 | 1.10 | 2.03 | 1.45 |
| 73 | 6.62 | F 66% | 1.03 | 0.90 | 1.25 | 1.06 |
| 74 | 6.71 | F 82% | 0.83 | 0.74 | 0.79 | 0.78 |
| 75 | 6.76 | F 62% | 0.67 | 1.15 | 1.25 | 1.02 |
| 76 | 6.84 | F 62% | 0.65 | 1.02 | 0.43 | 0.70 |
| 77 | 7.02 | F 73% | 0.64 | 1.04 | 1.00 | 0.89 |
| 78 | 7.12 | F 69% | 0.99 | 0.94 | 1.28 | 1.07 |
| 79 | 7.21 | F 82% | 0.23 | 0.45 | 1.26 | 0.65 |
| 80 | 7.32 | F 75% | 0.77 | 0.76 | 1.11 | 0.88 |
| 81 | 7.36 | F 83% | 0.40 | 0.75 | 1.06 | 0.74 |
| 82 | 7.45 | F 75% | 0.50 | 0.77 | 0.99 | 0.75 |
| 83 | 7.56 | F 66% | 1.11 | 0.89 | 1.03 | 1.01 |
| 84 | 7.58 | Co 36% | 0.78 | 0.23 | 3.09 | 1.37 |
| 85 | 7.72 | F 51% | 1.09 | 0.93 | 0.89 | 0.97 |
| 86 | 7.79 | F 31% | 1.05 | 1.13 | 0.19 | 0.79 |
| 87 | 7.87 | F 70% | 1.13 | 0.57 | 0.91 | 0.87 |
| 88 | 7.98 | F 75% | 0.88 | 0.63 | 0.89 | 0.80 |
| 89 | 8.13 | F 71% | 1.18 | 0.77 | 1.33 | 1.09 |
| 90 | 8.21 | F 75% | 0.83 | 1.22 | 0.73 | 0.93 |
| 91 | 8.33 | F 76% | 1.09 | 1.19 | 1.90 | 1.39 |
| 92 | 8.74 | F 67% | 0.70 | 1.07 | 0.83 | 0.87 |
| 93 | 8.77 | F 74% | 0.70 | 0.88 | 0.90 | 0.83 |
| 94 | 8.84 | F 71% | 1.39 | 0.85 | 1.15 | 1.13 |
| 95 | 8.98 | F 82% | 2.67 | 2.86 | 1.28 | 2.27 |
| 96 | 9.10 | F 78% | 1.26 | 0.81 | 2.26 | 1.44 |
| 97 | 9.48 | F 77% | 2.25 | 2.43 | 1.85 | 2.18 |
| 98 | 9.53 | F 75% | 1.00 | 0.44 | 1.71 | 1.05 |
| 99 | 9.66 | F 77% | 2.42 | 2.18 | 1.94 | 2.18 |
| 100 | 10.62 | F 87% | 3.09 | 3.03 | 1.52 | 2.55 |
| 101 | 11.14 | F 91% | 2.82 | 2.54 | 2.10 | 2.49 |
| 102 | 11.29 | F 85% | 2.06 | 1.39 | 2.79 | 2.08 |
| 103 | 11.43 | F 88% | 2.15 | 2.12 | 2.33 | 2.20 |
| 104 | 11.89 | F 87% | 2.14 | 1.95 | 2.24 | 2.11 |
| 105 | 12.20 | F 90% | 2.38 | 2.14 | 1.42 | 1.98 |
| 106 | 12.42 | F 88% | 2.21 | 1.97 | 2.20 | 2.13 |
| 107 | 12.49 | F 87% | 2.23 | 1.51 | 3.26 | 2.34 |
| 108 | 12.98 | F 87% | 1.69 | 0.91 | 3.94 | 2.18 |
| 109 | 13.84 | F 87% | 1.94 | 1.71 | 1.75 | 1.80 |
| 110 | 14.16 | F 88% | 1.55 | 1.70 | 1.44 | 1.56 |
| 111 | 14.47 | F 91% | 1.62 | 1.57 | 1.50 | 1.57 |
| 112 | 15.39 | F 90% | 1.50 | 1.41 | 1.41 | 1.44 |
| 113 | 15.47 | F 92% | 1.18 | 0.99 | 0.96 | 1.04 |
| 114 | 16.10 | F 96% | 1.02 | 0.83 | 0.93 | 0.93 |
| 115 | 16.24 | F 77% | 0.91 | 0.93 | 0.21 | 0.68 |
| 116 | 16.42 | F 86% | 1.04 | 0.86 | 0.66 | 0.85 |
| 117 | 16.72 | F 89% | 1.01 | 0.54 | 1.72 | 1.09 |
| 118 | 16.80 | F 93% | 0.88 | 0.55 | 1.33 | 0.92 |
| 119 | 16.89 | F 86% | 0.92 | 0.55 | 1.07 | 0.85 |
| 120 | 17.61 | F 95% | 0.74 | 0.28 | 1.33 | 0.78 |

Over the whole mesh, with the branches numbered by frequency at each wave vector:

| Branch | Range (THz) | Mean γ | Its standard deviation | Heat capacity at 300 K (k) | Mostly |
| --- | --- | --- | --- | --- | --- |
| 1 | 0.33 to 1.49 | 0.14 | 0.67 | 0.997 | F 43% |
| 2 | 0.36 to 1.64 | 0.80 | 0.38 | 0.996 | F 39% |
| 3 | 0.63 to 1.82 | 1.03 | 0.59 | 0.995 | F 44% |
| 4 | 1.35 to 1.94 | 1.14 | 0.39 | 0.994 | F 44% |
| 5 | 1.49 to 2.00 | 1.32 | 0.38 | 0.993 | F 44% |
| 6 | 1.55 to 2.21 | 1.49 | 0.34 | 0.992 | F 43% |
| 7 | 1.78 to 2.26 | 1.54 | 0.34 | 0.991 | F 42% |
| 8 | 1.86 to 2.43 | 1.47 | 0.32 | 0.990 | F 48% |
| 9 | 1.95 to 2.54 | 1.46 | 0.38 | 0.989 | F 47% |
| 10 | 2.07 to 2.65 | 1.55 | 0.34 | 0.988 | F 46% |
| 11 | 2.18 to 2.72 | 1.73 | 0.34 | 0.987 | F 42% |
| 12 | 2.31 to 2.76 | 1.64 | 0.44 | 0.986 | F 42% |
| 13 | 2.41 to 2.83 | 1.80 | 0.36 | 0.985 | K 41% |
| 14 | 2.47 to 2.90 | 1.69 | 0.33 | 0.984 | F 42% |
| 15 | 2.62 to 2.94 | 1.70 | 0.29 | 0.983 | K 44% |
| 16 | 2.68 to 3.01 | 1.79 | 0.35 | 0.982 | K 46% |
| 17 | 2.81 to 3.07 | 1.76 | 0.25 | 0.981 | K 47% |
| 18 | 2.90 to 3.14 | 1.93 | 0.25 | 0.981 | K 52% |
| 19 | 2.95 to 3.18 | 1.86 | 0.23 | 0.980 | K 50% |
| 20 | 2.98 to 3.24 | 1.81 | 0.20 | 0.979 | K 51% |
| 21 | 3.07 to 3.27 | 1.86 | 0.16 | 0.978 | K 53% |
| 22 | 3.10 to 3.33 | 1.88 | 0.17 | 0.978 | K 54% |
| 23 | 3.20 to 3.38 | 1.95 | 0.18 | 0.977 | K 56% |
| 24 | 3.23 to 3.43 | 1.91 | 0.21 | 0.976 | K 54% |
| 25 | 3.29 to 3.46 | 1.95 | 0.17 | 0.976 | K 56% |
| 26 | 3.34 to 3.52 | 1.88 | 0.19 | 0.975 | K 52% |
| 27 | 3.40 to 3.57 | 1.80 | 0.21 | 0.974 | K 53% |
| 28 | 3.47 to 3.63 | 1.81 | 0.14 | 0.973 | K 53% |
| 29 | 3.53 to 3.68 | 1.88 | 0.18 | 0.973 | K 54% |
| 30 | 3.56 to 3.74 | 1.78 | 0.20 | 0.972 | K 49% |
| 31 | 3.61 to 3.78 | 1.74 | 0.20 | 0.971 | K 48% |
| 32 | 3.66 to 3.87 | 1.76 | 0.20 | 0.970 | K 45% |
| 33 | 3.71 to 3.93 | 1.72 | 0.22 | 0.970 | K 43% |
| 34 | 3.79 to 3.98 | 1.70 | 0.25 | 0.968 | F 41% |
| 35 | 3.85 to 4.05 | 1.65 | 0.24 | 0.967 | F 42% |
| 36 | 3.90 to 4.14 | 1.64 | 0.24 | 0.966 | F 43% |
| 37 | 3.94 to 4.22 | 1.63 | 0.22 | 0.965 | F 43% |
| 38 | 3.97 to 4.28 | 1.60 | 0.17 | 0.964 | F 45% |
| 39 | 4.05 to 4.35 | 1.60 | 0.15 | 0.963 | F 47% |
| 40 | 4.13 to 4.41 | 1.61 | 0.16 | 0.962 | F 50% |
| 41 | 4.19 to 4.46 | 1.60 | 0.16 | 0.961 | F 50% |
| 42 | 4.28 to 4.53 | 1.57 | 0.16 | 0.959 | F 52% |
| 43 | 4.38 to 4.62 | 1.54 | 0.17 | 0.958 | F 55% |
| 44 | 4.46 to 4.67 | 1.55 | 0.16 | 0.957 | F 55% |
| 45 | 4.52 to 4.75 | 1.53 | 0.15 | 0.955 | F 57% |
| 46 | 4.60 to 4.79 | 1.45 | 0.17 | 0.954 | F 58% |
| 47 | 4.66 to 4.88 | 1.40 | 0.15 | 0.953 | F 59% |
| 48 | 4.74 to 4.91 | 1.40 | 0.15 | 0.952 | F 58% |
| 49 | 4.80 to 4.96 | 1.42 | 0.13 | 0.950 | F 58% |
| 50 | 4.90 to 5.04 | 1.35 | 0.11 | 0.949 | F 55% |
| 51 | 4.97 to 5.11 | 1.34 | 0.14 | 0.947 | F 54% |
| 52 | 5.04 to 5.17 | 1.33 | 0.15 | 0.946 | F 59% |
| 53 | 5.13 to 5.25 | 1.34 | 0.12 | 0.945 | F 58% |
| 54 | 5.20 to 5.35 | 1.35 | 0.14 | 0.943 | F 59% |
| 55 | 5.26 to 5.41 | 1.31 | 0.16 | 0.942 | F 62% |
| 56 | 5.31 to 5.50 | 1.30 | 0.12 | 0.940 | F 61% |
| 57 | 5.38 to 5.59 | 1.24 | 0.11 | 0.938 | F 66% |
| 58 | 5.45 to 5.74 | 1.21 | 0.11 | 0.937 | F 65% |
| 59 | 5.52 to 5.79 | 1.18 | 0.12 | 0.935 | F 64% |
| 60 | 5.60 to 5.82 | 1.17 | 0.13 | 0.934 | F 63% |
| 61 | 5.68 to 5.86 | 1.15 | 0.10 | 0.932 | F 63% |
| 62 | 5.76 to 5.93 | 1.10 | 0.11 | 0.930 | F 63% |
| 63 | 5.84 to 5.99 | 1.07 | 0.11 | 0.929 | F 64% |
| 64 | 5.89 to 6.05 | 1.07 | 0.11 | 0.927 | F 63% |
| 65 | 5.97 to 6.08 | 1.01 | 0.10 | 0.926 | F 65% |
| 66 | 6.03 to 6.15 | 1.01 | 0.11 | 0.924 | F 63% |
| 67 | 6.10 to 6.26 | 1.05 | 0.12 | 0.923 | F 63% |
| 68 | 6.13 to 6.34 | 1.10 | 0.13 | 0.921 | F 61% |
| 69 | 6.17 to 6.39 | 1.08 | 0.12 | 0.919 | F 63% |
| 70 | 6.26 to 6.46 | 1.09 | 0.13 | 0.918 | F 66% |
| 71 | 6.32 to 6.54 | 1.03 | 0.09 | 0.916 | F 66% |
| 72 | 6.39 to 6.63 | 1.05 | 0.13 | 0.914 | F 66% |
| 73 | 6.49 to 6.74 | 1.06 | 0.13 | 0.912 | F 69% |
| 74 | 6.56 to 6.82 | 1.09 | 0.17 | 0.910 | F 68% |
| 75 | 6.62 to 6.89 | 1.07 | 0.18 | 0.908 | F 68% |
| 76 | 6.75 to 7.03 | 0.99 | 0.11 | 0.905 | F 70% |
| 77 | 6.82 to 7.12 | 0.93 | 0.11 | 0.903 | F 69% |
| 78 | 6.94 to 7.21 | 0.88 | 0.10 | 0.900 | F 66% |
| 79 | 7.04 to 7.25 | 0.81 | 0.08 | 0.897 | F 69% |
| 80 | 7.23 to 7.36 | 0.80 | 0.07 | 0.894 | F 65% |
| 81 | 7.32 to 7.47 | 0.81 | 0.07 | 0.891 | F 65% |
| 82 | 7.40 to 7.61 | 0.85 | 0.07 | 0.888 | F 62% |
| 83 | 7.46 to 7.68 | 0.87 | 0.07 | 0.886 | F 63% |
| 84 | 7.56 to 7.83 | 0.87 | 0.09 | 0.882 | F 64% |
| 85 | 7.63 to 7.91 | 0.88 | 0.10 | 0.879 | F 64% |
| 86 | 7.77 to 8.01 | 0.91 | 0.09 | 0.876 | F 72% |
| 87 | 7.88 to 8.16 | 0.86 | 0.08 | 0.873 | F 71% |
| 88 | 7.95 to 8.29 | 0.99 | 0.16 | 0.870 | F 69% |
| 89 | 8.06 to 8.44 | 1.05 | 0.18 | 0.867 | F 72% |
| 90 | 8.18 to 8.57 | 0.99 | 0.14 | 0.863 | F 69% |
| 91 | 8.31 to 8.70 | 0.88 | 0.12 | 0.858 | F 66% |
| 92 | 8.51 to 8.93 | 0.82 | 0.10 | 0.852 | F 63% |
| 93 | 8.65 to 9.00 | 0.85 | 0.10 | 0.849 | F 64% |
| 94 | 8.77 to 9.14 | 0.96 | 0.24 | 0.845 | F 65% |
| 95 | 8.95 to 9.25 | 1.43 | 0.66 | 0.840 | F 67% |
| 96 | 9.10 to 9.49 | 1.55 | 0.39 | 0.834 | F 75% |
| 97 | 9.26 to 9.75 | 1.85 | 0.52 | 0.827 | F 79% |
| 98 | 9.52 to 9.93 | 2.09 | 0.52 | 0.823 | F 80% |
| 99 | 9.67 to 10.25 | 2.39 | 0.29 | 0.812 | F 83% |
| 100 | 10.33 to 10.84 | 2.42 | 0.11 | 0.793 | F 86% |
| 101 | 10.64 to 11.12 | 2.41 | 0.06 | 0.782 | F 88% |
| 102 | 10.88 to 11.45 | 2.31 | 0.14 | 0.770 | F 88% |
| 103 | 11.45 to 12.01 | 2.12 | 0.07 | 0.753 | F 87% |
| 104 | 11.66 to 12.19 | 2.14 | 0.08 | 0.744 | F 88% |
| 105 | 12.17 to 12.60 | 2.09 | 0.07 | 0.729 | F 88% |
| 106 | 12.35 to 12.76 | 2.20 | 0.05 | 0.722 | F 87% |
| 107 | 12.53 to 13.04 | 2.18 | 0.06 | 0.711 | F 87% |
| 108 | 12.99 to 13.77 | 1.91 | 0.12 | 0.691 | F 88% |
| 109 | 13.71 to 14.18 | 1.72 | 0.05 | 0.674 | F 88% |
| 110 | 13.92 to 14.50 | 1.54 | 0.06 | 0.659 | F 88% |
| 111 | 14.40 to 15.14 | 1.51 | 0.05 | 0.646 | F 88% |
| 112 | 14.81 to 15.38 | 1.36 | 0.04 | 0.630 | F 91% |
| 113 | 15.41 to 15.83 | 1.13 | 0.09 | 0.610 | F 93% |
| 114 | 15.58 to 16.12 | 1.11 | 0.12 | 0.601 | F 93% |
| 115 | 16.16 to 16.32 | 0.82 | 0.09 | 0.587 | F 81% |
| 116 | 16.38 to 16.59 | 0.76 | 0.10 | 0.576 | F 88% |
| 117 | 16.60 to 16.79 | 0.93 | 0.13 | 0.570 | F 90% |
| 118 | 16.67 to 16.94 | 0.86 | 0.19 | 0.566 | F 88% |
| 119 | 16.75 to 17.11 | 0.82 | 0.12 | 0.561 | F 86% |
| 120 | 17.41 to 17.63 | 0.85 | 0.06 | 0.540 | F 96% |

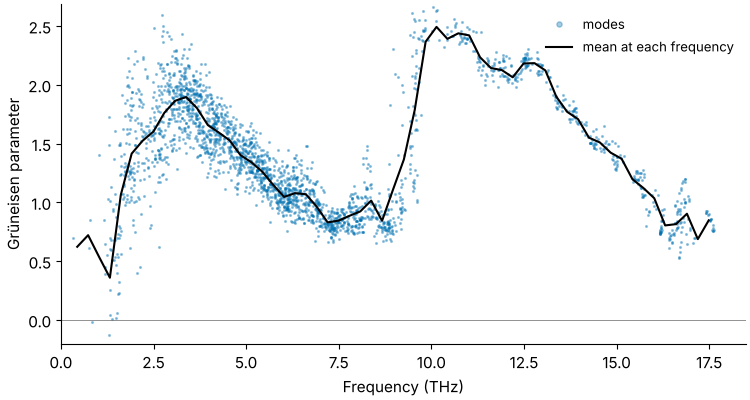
The volume Grüneisen parameters of 2,500 modes of S366 picked at random from the mesh, of which 15 lie outside the plot. A positive one softens as the crystal swells. Modes with a negative one hold 0.5% of the heat capacity at 300 K.

#### Expansion to first order

Warming at a fixed cell builds up a thermal pressure, positive in compression, whose slope with temperature is Σ c·γᵢ/V over the modes, where c is a mode's heat capacity. Letting the cell yield turns that into α = S·Σ c·γ/V. At 300 K, Cv = 2.6667 k per atom and V = 13.679 Å³ per atom, so Cv/V = 2.6915 MPa/K.

| Direction | γ, weighted by heat capacity | Thermal pressure's slope (MPa/K) | α (10⁻⁶/K) |
| --- | --- | --- | --- |
| xx | 1.237 | 3.329 | 10.03 |
| yy | 1.427 | 3.841 | 23.82 |
| zz | 1.558 | 4.195 | 19.88 |
| yz | 0.000 | 0.000 | 0.00 |
| xz | 0.199 | 0.534 | 12.92 |
| xy | 0.000 | 0.000 | 0.00 |

The first three add up to a volume coefficient of 53.7×10⁻⁶/K, and the shears are engineering strains. The tensor's principal values are 6.8, 23.1, 23.8×10⁻⁶/K. Zero-point motion alone swells the static cell by 0.95% in volume. The heat capacity at constant pressure adds T·V·α·C·α, which is 0.0640 k per atom at 300 K.

| T (K) | γ = αBV/Cv | α along a (10⁻⁶/K) | along b | along c | α volume | Volume over the static one (%) | Cp (J/(K mol of atoms)) |
| --- | --- | --- | --- | --- | --- | --- | --- |
| 30 | 1.400 | −0.28 | 3.89 | 0.72 | 5.07 | 0.952 | 2.071 |
| 40 | 1.471 | 0.13 | 6.58 | 1.90 | 9.74 | 0.959 | 3.789 |
| 50 | 1.479 | 0.74 | 9.01 | 3.28 | 14.51 | 0.971 | 5.612 |
| 75 | 1.444 | 2.46 | 13.54 | 6.60 | 24.67 | 1.021 | 9.796 |
| 100 | 1.417 | 4.06 | 16.49 | 9.25 | 32.21 | 1.092 | 13.061 |
| 125 | 1.404 | 5.43 | 18.54 | 11.27 | 37.84 | 1.180 | 15.524 |
| 150 | 1.397 | 6.57 | 20.02 | 12.80 | 42.11 | 1.280 | 17.398 |
| 200 | 1.390 | 8.24 | 21.96 | 14.89 | 47.92 | 1.507 | 19.981 |
| 250 | 1.387 | 9.32 | 23.11 | 16.16 | 51.46 | 1.756 | 21.613 |
| 300 | 1.385 | 10.02 | 23.82 | 16.97 | 53.73 | 2.019 | 22.704 |
| 350 | 1.384 | 10.50 | 24.29 | 17.51 | 55.24 | 2.292 | 23.474 |
| 400 | 1.383 | 10.84 | 24.61 | 17.88 | 56.29 | 2.571 | 24.045 |
| 450 | 1.382 | 11.08 | 24.84 | 18.15 | 57.04 | 2.854 | 24.489 |
| 500 | 1.381 | 11.26 | 25.01 | 18.35 | 57.60 | 3.141 | 24.847 |
| 600 | 1.380 | 11.51 | 25.24 | 18.62 | 58.34 | 3.721 | 25.404 |
| 700 | 1.380 | 11.66 | 25.38 | 18.78 | 58.81 | 4.307 | 25.835 |
| 800 | 1.380 | 11.76 | 25.47 | 18.89 | 59.12 | 4.897 | 26.197 |
| 900 | 1.379 | 11.83 | 25.53 | 18.97 | 59.33 | 5.489 | 26.516 |

Under 30 K the mesh is too coarse for the few modes that count. By 1000 K the strain from warming has passed 1.7% in the mean or 3% in one direction, and a theory of first order gives no value.

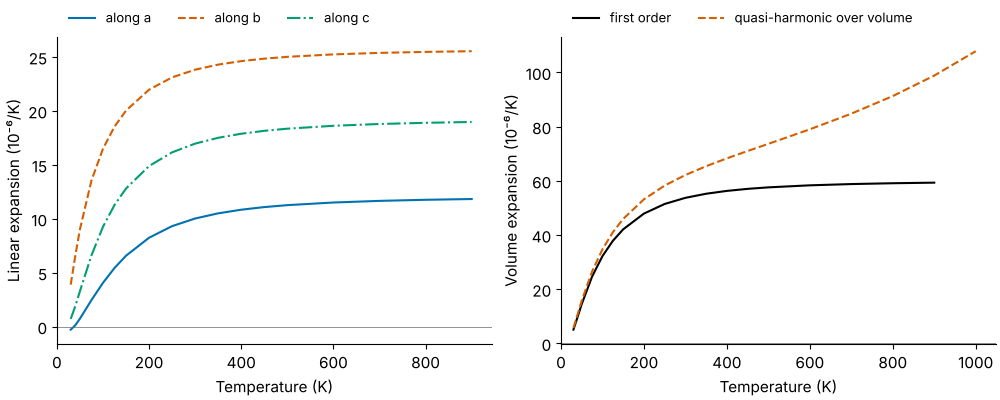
The coefficients of thermal expansion of S366, along the conventional cell's axes to first order (left) and of its volume (right). The first-order curves end before the strain from warming passes 1.7% in the mean or 3% in one direction. The quasi-harmonic curve ends where its least free energy leaves the volumes in the fit, or at 1,000 K.

#### The quasi-harmonic approximation over volume

At each of these volumes the cell's shape and the atoms were relaxed in the static potential, and the phonons were calculated again. Energies are in meV per atom, the static one being measured from the static minimum.

| Change (%) | Volume (Å³/atom) | Static energy | Static pressure (GPa) | Lowest mode (THz) | Mean (THz) | Phonons' free energy at 0 K | 300 K | 600 K | 900 K | In the fit |
| --- | --- | --- | --- | --- | --- | --- | --- | --- | --- | --- |
| −3.5 | 13.201 | 3.90 | 2.702 | 0.34 | 7.072 | 43.87 | 1.29 | −113.05 | −266.22 | yes |
| −2.0 | 13.406 | 1.23 | 1.475 | 0.33 | 6.928 | 42.98 | −0.53 | −116.36 | −271.10 | yes |
| −1.0 | 13.543 | 0.30 | 0.715 | 0.33 | 6.834 | 42.39 | −1.73 | −118.57 | −274.36 | yes |
| 0.0 | 13.679 | 0.00 | 0.000 | 0.33 | 6.743 | 41.83 | −2.91 | −120.74 | −277.56 | yes |
| 1.0 | 13.816 | 0.29 | −0.673 | 0.33 | 6.652 | 41.27 | −4.13 | −122.98 | −280.87 | yes |
| 2.0 | 13.953 | 1.14 | −1.306 | 0.32 | 6.565 | 40.73 | −5.31 | −125.18 | −284.11 | yes |
| 3.5 | 14.158 | 3.38 | −2.186 | 0.32 | 6.439 | 39.94 | −7.07 | −128.45 | −288.94 | yes |
| 5.0 | 14.363 | 6.70 | −2.986 | 0.31 | 6.316 | 39.18 | −8.85 | −131.78 | −293.87 | yes |
| 7.0 | 14.637 | 12.63 | −3.938 | 0.30 | 6.158 | 38.20 | −11.29 | −136.36 | −300.66 | yes |
| 9.5 | 14.979 | 22.16 | −4.953 | 0.29 | 5.969 | 37.03 | −14.44 | −142.34 | −309.54 | yes |

The static energy is fitted by a third-order Birch–Murnaghan curve, which gives the calculated pressures within 0.02 GPa, and the phonons' free energy by a parabola, which misses it at 300 K by at most 0.048 meV per atom. Their sum F is least at the equilibrium volume. There B = V·∂²F/∂V², α = (∂s/∂V)/B with s the entropy, and Cp = Cv + T·V·B·α².

| T (K) | Volume (Å³/atom) | B (GPa) | α volume (10⁻⁶/K) | The same to first order | Cp (J/(K mol of atoms)) |
| --- | --- | --- | --- | --- | --- |
| 0 | 13.8096 | 67.4 | 0.0 | 0.0 | 0.000 |
| 50 | 13.8132 | 67.2 | 15.8 | 14.5 | 5.739 |
| 75 | 13.8203 | 66.8 | 26.6 | 24.7 | 9.948 |
| 100 | 13.8309 | 66.3 | 34.7 | 32.2 | 13.224 |
| 125 | 13.8443 | 65.8 | 41.0 | 37.8 | 15.693 |
| 150 | 13.8594 | 65.2 | 46.0 | 42.1 | 17.570 |
| 200 | 13.8936 | 64.0 | 53.2 | 47.9 | 20.156 |
| 250 | 13.9328 | 62.8 | 58.3 | 51.5 | 21.795 |
| 300 | 13.9745 | 61.5 | 62.2 | 53.7 | 22.902 |
| 350 | 14.0194 | 60.1 | 65.4 | 55.2 | 23.698 |
| 400 | 14.0666 | 58.8 | 68.3 | 56.3 | 24.307 |
| 450 | 14.1155 | 57.4 | 71.0 | 57.0 | 24.801 |
| 500 | 14.1666 | 56.1 | 73.7 | 57.6 | 25.222 |
| 600 | 14.2751 | 53.2 | 79.0 | 58.3 | 25.950 |
| 700 | 14.3924 | 50.3 | 84.8 | 58.8 | 26.623 |
| 800 | 14.5196 | 47.3 | 91.3 | 59.1 | 27.313 |
| 900 | 14.6583 | 44.2 | 98.8 | 59.3 | 28.072 |
| 1000 | 14.8104 | 41.0 | 107.8 | none | 28.954 |

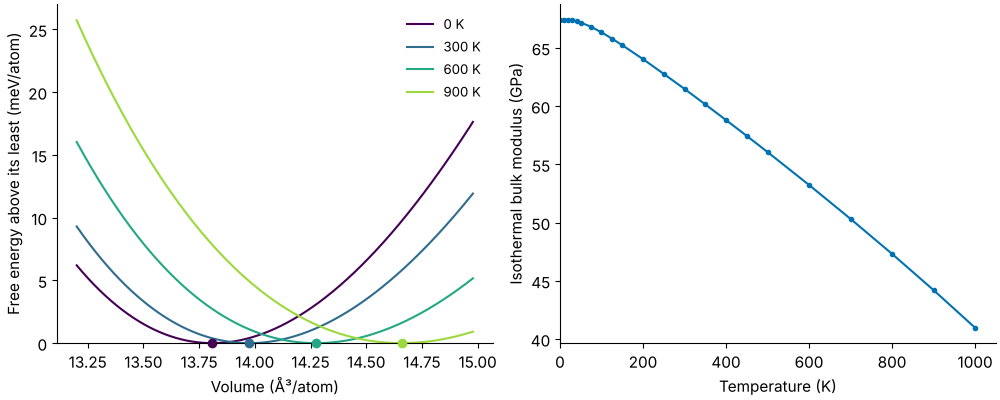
The fitted quasi-harmonic free energy of S366 against volume, each curve measured from its own lowest value, with a dot on each minimum that lies inside the range (left). The bulk modulus is the curvature at the minimum (right).

#### Error bars

The first-order calculation was repeated with a supercell of 240 atoms, a mesh of 8×4×4 and strains of ±1.0%. Its lowest mode is 0.45 THz. At 300 K the two runs give the following.

| Run | α along a (10⁻⁶/K) | along b | along c | α volume | γ = αBV/Cv | Static B (GPa) | Cp (J/(K mol of atoms)) | Entropy (J/(K mol of atoms)) |
| --- | --- | --- | --- | --- | --- | --- | --- | --- |
| Main | 10.02 | 23.82 | 16.97 | 53.73 | 1.39 | 69.38 | 22.70 | 28.99 |
| Repeated | 9.47 | 23.82 | 17.42 | 53.64 | 1.38 | 69.38 | 22.71 | 29.00 |

The fit over volume was repeated without an outer volume.

| Fit | B (GPa) | α volume (10⁻⁶/K) |
| --- | --- | --- |
| All volumes | 61.47 | 62.15 |
| Without the smallest | 61.30 | 61.98 |
| Without the largest | 62.13 | 61.15 |

| Value | Source | Arithmetic | Change |
| --- | --- | --- | --- |
| Volume expansion, first order (10⁻⁶/K) | supercell, mesh and strain | 53.64 − 53.73 | −0.09 |
| Volume expansion, first order (10⁻⁶/K) | the two theories | 62.15 − 53.73 | 8.42 |
| Volume expansion, quasi-harmonic over volume (10⁻⁶/K) | the two theories | 53.73 − 62.15 | −8.42 |
| Volume expansion, quasi-harmonic over volume (10⁻⁶/K) | the fit's range | 61.15 − 62.15 | −1.00 |
| Grüneisen parameter, αBV/Cv | supercell, mesh and strain | 1.38 − 1.39 | −0.01 |
| Grüneisen parameter, αBV/Cv | the two theories | 8.42 × 0.0258, which is BV/Cv in 10⁶ K | 0.22 |
| Cp (J/(K mol of atoms)) | supercell, mesh and strain | 22.71 − 22.70 | 0.01 |
| Cp (J/(K mol of atoms)) | the expansion's bar | 2 × 8.42/53.73 × 0.53, which is Cp − Cv | 0.17 |
| Vibrational entropy (J/(K mol of atoms)) | supercell, mesh and strain | 29.00 − 28.99 | 0.01 |
| Static bulk modulus (GPa) | supercell, mesh and strain | 69.38 − 69.38 | 0.00 |
| Bulk modulus, quasi-harmonic over volume (GPa) | the fit's range | 62.13 − 61.47 | 0.66 |

A value's bar is the root of the sum of the squares of its changes, and at least one in the last place that is printed.

### The polymorph's values

| At 300 K | Value | Error bar | The bar covers |
| --- | --- | --- | --- |
| Volume expansion, first order (10⁻⁶/K) | 53.7 | ±8.4 | supercell, mesh and strain; the two theories |
| Volume expansion, quasi-harmonic over volume (10⁻⁶/K) | 62.2 | ±8.5 | the two theories; the fit's range |
| Grüneisen parameter, αBV/Cv | 1.39 | ±0.22 | supercell, mesh and strain; the two theories |
| Cp (J/(K mol of atoms)) | 22.70 | ±0.17 | supercell, mesh and strain; the expansion's bar |
| Vibrational entropy (J/(K mol of atoms)) | 28.99 | ±0.01 | supercell, mesh and strain |
| Static bulk modulus (GPa) | 69.4 | ±0.1 | supercell, mesh and strain |
| Bulk modulus, quasi-harmonic over volume (GPa) | 61.5 | ±0.7 | the fit's range |
| Cp (J/(g K)) | 0.651 | ±0.005 | supercell, mesh and strain; the expansion's bar |
| Debye temperature of the hot limit, from the mean square frequency (K) | 488 | not calculated | nothing |

The linear expansion of S366 at 300 K, to first order and in 10⁻⁶/K, is:

| Run | Along a | Along b | Along c | Least principal value | Middle | Greatest |
| --- | --- | --- | --- | --- | --- | --- |
| Main | 10.0 | 23.8 | 17.0 | 6.8 | 23.1 | 23.8 |
| Repeated with other settings | 9.5 | 23.8 | 17.4 | 6.5 | 23.3 | 23.8 |

As a test, six supercells were drawn from the harmonic phonons' own distribution of displacements, with zero-point motion. This is the rms force that the harmonic constants miss in them, as a share of the whole, at the first of 100, 300 and 600 K where it passes 40%. A large share need not shift an element's mean frequency much.

| T (K) | All atoms of S366 | F | K | Mn | Co | Cu | Zn | Pt |
| --- | --- | --- | --- | --- | --- | --- | --- | --- |
| 300 | 34% | 32% | 47% | 33% | 33% | 28% | 37% | 24% |
| 600 | 50% | 50% | 65% | 41% | 40% | 39% | 43% | 32% |

No bar covers anharmonicity beyond the quasi-harmonic level or the functional's error. The potential has no spins, so magnetic order, its heat capacity and its coupling to the lattice are left out. In S366 50% of the rms force at 600 K isn't harmonic, so its values at that temperature and above are rough. For K in S366 47% of the rms force isn't harmonic at 300 K, so that element's motion is rough from there. No separate long-range electric term is added to the phonons, so the splitting of longitudinal from transverse optical modes is missing at Γ and rough near it. Values above room temperature assume that the phase survives.

The route over volume fits a parabola to the phonons' free energy and entropy. On the same volumes, other polynomials give:

| T (K) | Fit | Volume expansion (10⁻⁶/K) | Bulk modulus (GPa) |
| --- | --- | --- | --- |
| 900 | Parabola, as above | 98.8 | 44.2 |
| 900 | Cubic | 116.0 | 38.2 |
| 900 | Quartic | 121.0 | 36.6 |

So these quasi-harmonic values hang on the fit's order, which no bar covers. The higher orders also follow the noise more, so they don't replace the parabola's.

## Inelastic neutron scattering of polymorph S366

The phonons here are calculated in the learned interatomic potential that was used for the structure search.

A neutron that creates a phonon loses that phonon's energy, so the scattering at each momentum transfer Q maps the spectrum. For one mode of angular frequency ω and eigenvector e, the strength is |Σ b·exp(−Q·U·Q/2)·(Q·e)/√m|²·(n + 1)·ħ/(2ω). Σ runs over the primitive cell's N atoms, b is the natural element's coherent scattering length in pymatgen's table, U the atom's mean square displacement, m its mass and n the mode's occupation. The dynamical matrix is taken at Q with the atoms' positions in its phases, so e already holds the phase factor through which the atoms interfere. S(Q, E) is the sum of the strengths in an energy bin, averaged over the directions of Q, and divided by N and by the bin's width. Modes under 0.1 THz are left out.

### Polymorph S366

The phonons are the learned potential's, from a supercell of 400 atoms. In each of 40 shells of Q, 0.25 1/Å thick, 100 vectors were drawn at random. The table gives S(Q, E) in thousandths of fm² per meV and atom, averaged over ranges of Q in 1/Å. Empty rows are skipped. Below the optical modes the scattering comes from few of the vectors, and is the least sure. Warming fills the low modes, but its thermal factor also weakens every one-phonon line, so the warm spectrum can lie under the cold one at high energies.

| Energy (meV) | 20 K, Q 0 to 2 | 20 K, Q 2 to 4 | 20 K, Q 4 to 6 | 20 K, Q 6 to 8 | 20 K, Q 8 to 10 | 300 K, Q 2 to 10 |
| --- | --- | --- | --- | --- | --- | --- |
| 0.0 to 1.9 | 0.2 | 0.6 | 10.0 | 12.9 | 41.2 | 92.3 |
| 1.9 to 3.8 | 0.2 | 9.0 | 21.5 | 31.1 | 37.7 | 113.8 |
| 3.8 to 5.7 | 0.8 | 16.7 | 54.0 | 80.3 | 124.4 | 192.4 |
| 5.7 to 7.6 | 2.2 | 37.4 | 101.7 | 180.8 | 240.8 | 308.4 |
| 7.6 to 9.5 | 2.4 | 37.4 | 104.1 | 181.2 | 238.2 | 254.3 |
| 9.5 to 11.4 | 2.2 | 35.5 | 92.3 | 162.0 | 215.2 | 196.4 |
| 11.4 to 13.3 | 3.0 | 40.4 | 103.5 | 177.5 | 239.2 | 193.0 |
| 13.3 to 15.2 | 4.0 | 41.9 | 106.6 | 185.8 | 257.5 | 183.7 |
| 15.2 to 17.1 | 3.7 | 35.9 | 92.2 | 158.2 | 220.2 | 144.9 |
| 17.1 to 19.0 | 3.5 | 30.1 | 75.9 | 134.3 | 190.8 | 111.4 |
| 19.0 to 20.9 | 4.0 | 32.3 | 77.1 | 135.8 | 191.0 | 105.1 |
| 20.9 to 22.8 | 4.4 | 29.9 | 70.7 | 125.7 | 181.5 | 93.4 |
| 22.8 to 24.6 | 4.1 | 27.7 | 63.2 | 115.9 | 157.6 | 80.4 |
| 24.6 to 26.5 | 4.5 | 27.9 | 65.6 | 119.4 | 163.9 | 80.0 |
| 26.5 to 28.4 | 3.8 | 21.6 | 50.2 | 92.5 | 124.6 | 57.6 |
| 28.4 to 30.3 | 2.8 | 15.2 | 37.2 | 63.7 | 93.8 | 40.4 |
| 30.3 to 32.2 | 2.4 | 13.0 | 31.4 | 56.5 | 81.5 | 34.5 |
| 32.2 to 34.1 | 2.6 | 13.0 | 32.6 | 60.3 | 90.2 | 35.5 |
| 34.1 to 36.0 | 1.5 | 8.5 | 21.4 | 36.7 | 53.8 | 22.1 |
| 36.0 to 37.9 | 1.3 | 8.9 | 22.3 | 40.8 | 56.2 | 23.5 |
| 37.9 to 39.8 | 0.8 | 7.5 | 20.2 | 35.7 | 50.6 | 21.1 |
| 39.8 to 41.7 | 0.3 | 3.4 | 10.1 | 15.7 | 23.3 | 10.3 |
| 41.7 to 43.6 | 0.2 | 2.4 | 7.0 | 11.5 | 16.9 | 7.4 |
| 43.6 to 45.5 | 0.4 | 3.7 | 11.1 | 16.7 | 26.3 | 11.2 |
| 45.5 to 47.4 | 0.4 | 3.0 | 8.2 | 12.7 | 19.2 | 8.3 |
| 47.4 to 49.3 | 0.5 | 3.2 | 8.7 | 14.6 | 20.9 | 8.8 |
| 49.3 to 51.2 | 0.6 | 3.2 | 9.1 | 14.3 | 22.2 | 9.0 |
| 51.2 to 53.1 | 0.8 | 4.1 | 10.8 | 18.1 | 26.8 | 10.7 |
| 53.1 to 55.0 | 0.4 | 2.2 | 5.2 | 9.0 | 14.9 | 5.4 |
| 55.0 to 56.9 | 0.4 | 2.1 | 4.6 | 9.2 | 13.1 | 5.1 |
| 56.9 to 58.8 | 0.4 | 2.5 | 6.3 | 10.2 | 15.7 | 5.9 |
| 58.8 to 60.7 | 0.7 | 3.0 | 7.8 | 13.1 | 21.5 | 7.8 |
| 60.7 to 62.6 | 0.5 | 2.1 | 5.8 | 9.6 | 14.6 | 5.3 |
| 62.6 to 64.5 | 0.4 | 1.5 | 4.4 | 7.3 | 10.4 | 3.9 |
| 64.5 to 66.4 | 0.8 | 2.9 | 6.6 | 12.3 | 18.4 | 6.7 |
| 66.4 to 68.3 | 0.7 | 2.7 | 7.2 | 12.3 | 18.2 | 6.7 |
| 68.3 to 70.1 | 1.3 | 6.0 | 15.6 | 27.2 | 42.4 | 13.9 |
| 70.1 to 72.0 | 0.2 | 0.7 | 2.0 | 3.2 | 4.6 | 1.6 |
| 72.0 to 73.9 | 0.4 | 1.6 | 4.2 | 7.4 | 11.8 | 3.6 |

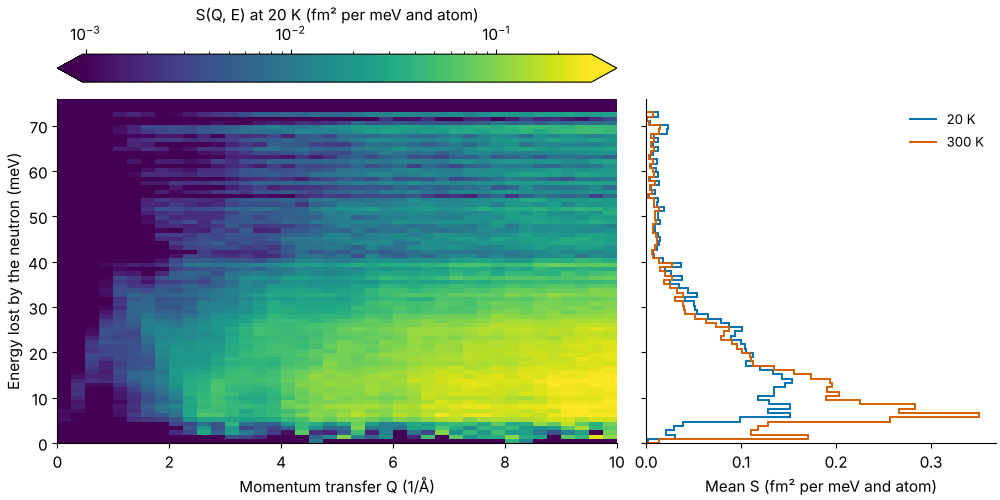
The coherent one-phonon scattering by a powder of S366 at 20 K (left, on a logarithmic scale), and its mean over Q from 2 to 10 1/Å at two temperatures (right). The speckle comes from sampling 100 vectors in each shell of Q.

These are the peaks of the mean spectrum at 20 K. A peak is a bin, 0.95 meV wide, that stands over three combined standard errors above the dip between it and any higher one. The search starts after the first bin that lies wholly above 0.1 THz, and at most the ten highest are listed.

| Energy (meV) | THz | S (fm² per meV and atom) | Standard error of S over ten batches of directions |
| --- | --- | --- | --- |
| 6.2 | 1.49 | 0.1520 | ±0.0050 |
| 8.1 | 1.95 | 0.1515 | ±0.0041 |
| 13.7 | 3.32 | 0.1531 | ±0.0013 |
| 19.4 | 4.70 | 0.1127 | ±0.0017 |
| 25.1 | 6.07 | 0.1008 | ±0.0013 |
| 32.7 | 7.91 | 0.0538 | ±0.0007 |
| 36.5 | 8.82 | 0.0378 | ±0.0008 |
| 39.3 | 9.51 | 0.0370 | ±0.0007 |
| 51.7 | 12.49 | 0.0190 | ±0.0004 |
| 69.7 | 16.85 | 0.0232 | ±0.0003 |

### Limits

As a test, six supercells were drawn from the harmonic phonons' own distribution of displacements, with zero-point motion. This is the rms force that the harmonic constants miss in them, as a share of the whole, at the first of 100, 300 and 600 K where it passes 40%. A large share need not shift an element's mean frequency much.

| T (K) | All atoms of S366 | F | K | Mn | Co | Cu | Zn | Pt |
| --- | --- | --- | --- | --- | --- | --- | --- | --- |
| 300 | 34% | 32% | 47% | 33% | 33% | 28% | 37% | 24% |
| 600 | 50% | 50% | 65% | 41% | 40% | 39% | 43% | 32% |

The bars cover the sampling alone. Incoherent scattering, absorption, scattering by several phonons and the modes' widths are left out, as is which Q and E an instrument can reach. In S366 50% of the rms force at 600 K isn't harmonic, so its values at that temperature and above are rough. For K in S366 47% of the rms force isn't harmonic at 300 K, so that element's motion is rough from there. No separate long-range electric term is added to the phonons, so the splitting of longitudinal from transverse optical modes is missing at Γ and rough near it. The potential has no spins, and magnetic scattering is left out.

## Powder patterns and thermal motion of polymorph S366

DFT here is VASP in r²SCAN+rVV10.

The phonons here are calculated in the learned interatomic potential that was used for the structure search.

A powder pattern is how a laboratory would recognise the phase. The lines' places follow from the cell by Bragg's law, λ = 2d sin θ, and their strengths from the structure factor F = Σ f·exp(−2π² g·U·g)·exp(2πi g·r), summed over the atoms. Here g is the reciprocal vector of length 1/d, r an atom's place, U its tensor of mean square displacements, and f its scattering strength. For X-rays f starts at the atomic number and falls with sin θ/λ, and for neutrons it's a fixed length, which doesn't grow with the atomic number. Both come from standard tables for neutral, natural atoms. The wavelength is set to λ = 1.5406 Å (copper Kα₁) throughout.

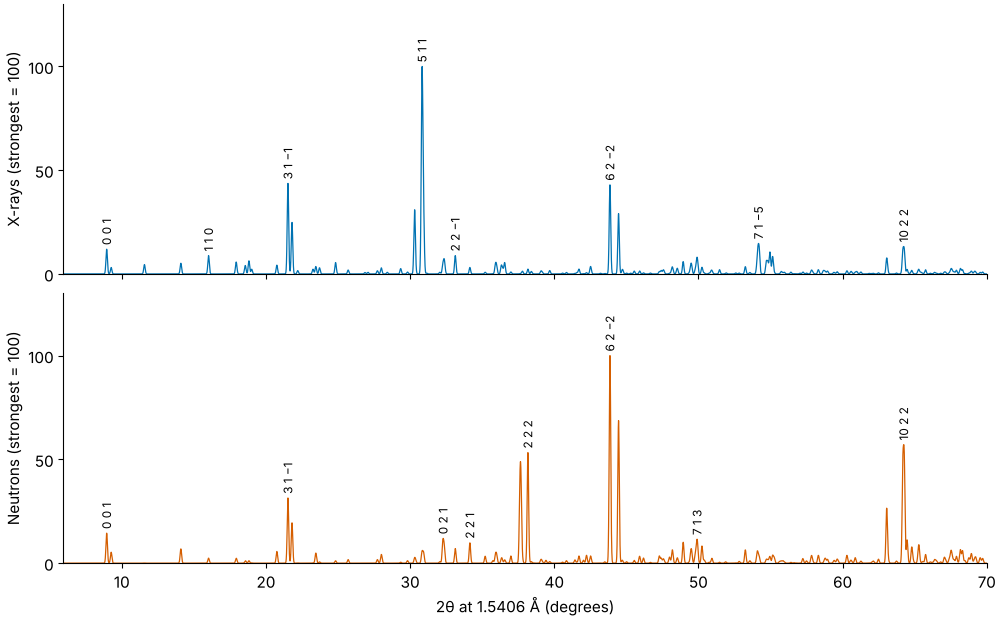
The calculated powder pattern of S366, for X-rays (top) and neutrons (bottom). Lines are given a full width of 0.12°, and some strong peaks are labelled, in the conventional cell of S366, by the reflection that adds the most at their top.

### Polymorph S366

DFT's static cell, in C2, has a = 19.366, b = 5.729 and c = 9.997 Å, with α = 90.0°, β = 101.5° and γ = 90.0°. The thermal strain comes from the learned potential's phonons in twelve strained cells. To first order it is the elastic compliance times Σ E·γ/V, where E is a mode's energy with its zero-point part, γ its Grüneisen tensor and V the volume. At 300 K that gives 0.43%, 0.84% and 0.65% along a, b and c. The cell then has a = 19.450, b = 5.776 and c = 10.063 Å, with α = 90.0°, β = 101.2° and γ = 90.0°, which is 2.0% larger in volume. The fractional coordinates are left as DFT's.

#### Thermal motion

An atom of mass m has U = Σ E·e·e*/(m·ω²), averaged over the mesh's wave vectors and summed over the branches, where E is a mode's energy with its zero-point part and e the atom's part of its eigenvector. These come from the learned potential's harmonic phonons, on a mesh of 10×6×6. A finite mesh misses a little of the longest waves' motion. At 300 K the distinct sites have the following, in Å², with B = 8π²U for the mean.

| Element and Wyckoff letter | x | y | z | Least U | Middle | Greatest | Mean U | B |
| --- | --- | --- | --- | --- | --- | --- | --- | --- |
| F c | 0.0629 | 0.4580 | 0.9261 | 0.0082 | 0.0256 | 0.0279 | 0.0206 | 1.62 |
| F c | 0.1917 | 0.5582 | 0.8052 | 0.0080 | 0.0197 | 0.0205 | 0.0160 | 1.27 |
| F c | 0.1934 | 0.0625 | 0.8069 | 0.0071 | 0.0158 | 0.0209 | 0.0146 | 1.15 |
| F c | 0.0809 | 0.9248 | 0.9083 | 0.0103 | 0.0172 | 0.0201 | 0.0159 | 1.25 |
| F c | 0.1867 | 0.2831 | 0.0593 | 0.0077 | 0.0206 | 0.0227 | 0.0170 | 1.34 |
| F c | 0.4304 | 0.7834 | 0.3203 | 0.0073 | 0.0242 | 0.0275 | 0.0197 | 1.55 |
| F c | 0.0683 | 0.8705 | 0.1775 | 0.0065 | 0.0331 | 0.0379 | 0.0258 | 2.04 |
| F c | 0.0626 | 0.0450 | 0.4353 | 0.0066 | 0.0270 | 0.0324 | 0.0220 | 1.74 |
| F c | 0.1877 | 0.0626 | 0.3231 | 0.0069 | 0.0205 | 0.0245 | 0.0173 | 1.37 |
| F c | 0.1848 | 0.5598 | 0.3050 | 0.0073 | 0.0162 | 0.0198 | 0.0144 | 1.14 |
| F c | 0.0609 | 0.5571 | 0.4242 | 0.0075 | 0.0153 | 0.0216 | 0.0148 | 1.17 |
| F c | 0.1888 | 0.8057 | 0.5610 | 0.0069 | 0.0186 | 0.0219 | 0.0158 | 1.25 |
| K c | 0.1932 | 0.7841 | 0.0590 | 0.0121 | 0.0171 | 0.0248 | 0.0180 | 1.42 |
| K c | 0.4302 | 0.2746 | 0.3261 | 0.0122 | 0.0185 | 0.0218 | 0.0175 | 1.38 |
| K c | 0.0648 | 0.3432 | 0.1806 | 0.0117 | 0.0197 | 0.0244 | 0.0186 | 1.47 |
| K c | 0.1900 | 0.3040 | 0.5636 | 0.0140 | 0.0159 | 0.0177 | 0.0159 | 1.25 |
| Mn b | 0.0000 | 0.2942 | 0.5000 | 0.0060 | 0.0068 | 0.0068 | 0.0065 | 0.52 |
| Co c | 0.1262 | 0.8107 | 0.3732 | 0.0058 | 0.0062 | 0.0064 | 0.0061 | 0.48 |
| Cu c | 0.1285 | 0.2723 | 0.8683 | 0.0063 | 0.0069 | 0.0094 | 0.0076 | 0.60 |
| Zn c | 0.2474 | 0.2997 | 0.2496 | 0.0065 | 0.0068 | 0.0070 | 0.0067 | 0.53 |
| Pt a | 0.0000 | 0.8928 | 0.0000 | 0.0052 | 0.0082 | 0.0095 | 0.0076 | 0.60 |

| T (K) | Mean U of F | Mean U of K | Mean U of Mn | Mean U of Co | Mean U of Cu | Mean U of Zn | Mean U of Pt |
| --- | --- | --- | --- | --- | --- | --- | --- |
| 0 | 0.0048 | 0.0038 | 0.0017 | 0.0016 | 0.0017 | 0.0017 | 0.0011 |
| 100 | 0.0075 | 0.0067 | 0.0027 | 0.0026 | 0.0030 | 0.0027 | 0.0027 |
| 200 | 0.0124 | 0.0119 | 0.0045 | 0.0043 | 0.0052 | 0.0047 | 0.0052 |
| 300 | 0.0178 | 0.0175 | 0.0065 | 0.0061 | 0.0076 | 0.0067 | 0.0076 |
| 400 | 0.0234 | 0.0231 | 0.0086 | 0.0081 | 0.0100 | 0.0089 | 0.0102 |
| 600 | 0.0346 | 0.0345 | 0.0127 | 0.0120 | 0.0148 | 0.0132 | 0.0152 |
| 900 | 0.0517 | 0.0516 | 0.0190 | 0.0178 | 0.0221 | 0.0197 | 0.0228 |

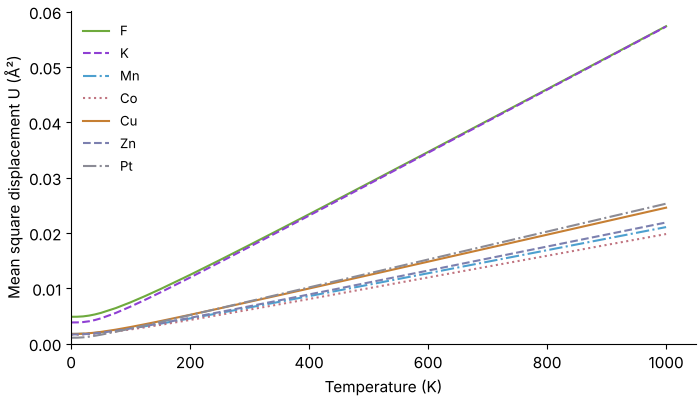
The harmonic mean square displacement along one direction in S366, averaged over directions and over each element's atoms. What remains at 0 K is zero-point motion.

#### The strongest X-ray line, worked through

For 5 1 1, d = 2.8961 Å, so 2θ = 30.85° and sin θ/λ = 0.1726 per Å. Each element's sum is over its atoms in the calculated cell of 40, and holds their phases and thermal factors.

| Element | f (electrons) | Sum, real part | Imaginary part |
| --- | --- | --- | --- |
| F | 7.18 | −3.576 | 7.409 |
| K | 14.56 | 2.393 | −7.135 |
| Mn | 19.95 | 0.270 | −0.947 |
| Co | 22.06 | 0.733 | −1.829 |
| Cu | 24.53 | 0.273 | −1.943 |
| Zn | 25.27 | 0.602 | −1.866 |
| Pt | 68.51 | 0.768 | −0.613 |

Adding f times each sum gives |F| = 268.3 electrons. The line's strength is |F|² times the number of equivalent reflections, 4, times the Lorentz and polarisation factor (1 + cos²2θ)/(sin²θ·cos θ) = 25.5. Neutrons have the same form without the factor 1 + cos²2θ.

#### Lines

From 2θ = 3.1° to 70°, 180 distinct reflections reach 1% of the strongest for X-rays or for neutrons. These are the 150 strongest. Reflections that overlap are listed apart.

| h k l | d (Å) | 2θ (°) | Equivalents | X-ray F (electrons) | X-ray strength (strongest = 100) | Neutron F (fm) | Neutron strength (strongest = 100) |
| --- | --- | --- | --- | --- | --- | --- | --- |
| 0 0 1 | 9.8709 | 8.95 | 2 | 50.8 | 22.9 | 18.4 | 14.9 |
| 2 0 0 | 9.5396 | 9.26 | 2 | 26.9 | 6.0 | 11.5 | 5.4 |
| 2 0 −1 | 7.6415 | 11.57 | 2 | 40.5 | 8.7 | 1.6 | 0.1 |
| 2 0 1 | 6.2773 | 14.10 | 2 | 53.0 | 9.9 | 19.9 | 7.1 |
| 1 1 0 | 5.5287 | 16.02 | 4 | 55.8 | 17.0 | 9.5 | 2.5 |
| 1 1 −1 | 4.9437 | 17.93 | 4 | 44.8 | 8.7 | 8.0 | 1.4 |
| 0 0 2 | 4.9355 | 17.96 | 2 | 35.2 | 2.7 | 10.0 | 1.1 |
| 2 0 −2 | 4.7788 | 18.55 | 2 | 51.0 | 5.3 | 5.3 | 0.3 |
| 4 0 0 | 4.7698 | 18.59 | 2 | 38.6 | 3.0 | 9.4 | 0.9 |
| 1 1 1 | 4.7118 | 18.82 | 4 | 55.7 | 12.2 | 7.7 | 1.2 |
| 4 0 −1 | 4.6643 | 19.01 | 2 | 47.6 | 4.4 | 3.5 | 0.1 |
| 3 1 0 | 4.2760 | 20.76 | 4 | 50.4 | 8.1 | 18.6 | 5.8 |
| 3 1 −1 | 4.1251 | 21.52 | 4 | 168.0 | 83.8 | 45.6 | 32.4 |
| 2 0 2 | 4.0725 | 21.81 | 2 | 181.6 | 47.7 | 51.3 | 20.1 |
| 4 0 1 | 4.0010 | 22.20 | 2 | 47.2 | 3.1 | 3.5 | 0.1 |
| 4 0 −2 | 3.8208 | 23.26 | 2 | 58.8 | 4.4 | 3.7 | 0.1 |
| 1 1 −2 | 3.7893 | 23.46 | 4 | 52.7 | 6.9 | 19.5 | 5.0 |
| 3 1 1 | 3.7491 | 23.71 | 4 | 48.5 | 5.7 | 6.9 | 0.6 |
| 1 1 2 | 3.5830 | 24.83 | 4 | 69.1 | 10.5 | 9.9 | 1.2 |
| 3 1 −2 | 3.4634 | 25.70 | 4 | 42.0 | 3.6 | 12.6 | 1.8 |
| 0 0 3 | 3.2903 | 27.08 | 2 | 40.2 | 1.5 | 1.7 | 0.0 |
| 6 0 −1 | 3.2144 | 27.73 | 2 | 58.2 | 3.0 | 19.1 | 1.8 |
| 5 1 −1 | 3.1847 | 27.99 | 4 | 41.5 | 2.9 | 14.8 | 2.1 |
| 5 1 0 | 3.1839 | 28.00 | 4 | 37.5 | 2.4 | 12.5 | 1.5 |
| 4 0 2 | 3.1386 | 28.41 | 2 | 42.8 | 1.5 | 3.1 | 0.0 |
| 3 1 2 | 3.0411 | 29.34 | 4 | 56.6 | 5.0 | 7.3 | 0.5 |
| 4 0 −3 | 2.9939 | 29.82 | 2 | 48.3 | 1.7 | 17.1 | 1.2 |
| 6 0 −2 | 2.9464 | 30.31 | 2 | 285.6 | 58.9 | 24.2 | 2.4 |
| 2 0 3 | 2.9394 | 30.38 | 2 | 48.2 | 1.7 | 17.1 | 1.2 |
| 1 1 −3 | 2.9001 | 30.81 | 4 | 267.6 | 99.8 | 16.4 | 2.1 |
| 5 1 −2 | 2.8980 | 30.83 | 4 | 58.1 | 4.7 | 14.3 | 1.6 |
| 5 1 1 | 2.8961 | 30.85 | 4 | 268.3 | 100.0 | 17.0 | 2.3 |
| 0 2 0 | 2.8882 | 30.94 | 2 | 260.5 | 46.9 | 34.8 | 4.7 |
| 3 1 −3 | 2.7897 | 32.06 | 4 | 34.6 | 1.5 | 9.8 | 0.7 |
| 0 2 1 | 2.7720 | 32.27 | 4 | 79.5 | 8.0 | 37.6 | 10.2 |
| 2 2 0 | 2.7643 | 32.36 | 4 | 94.4 | 11.2 | 32.9 | 7.7 |
| 1 1 3 | 2.7600 | 32.41 | 4 | 43.4 | 2.3 | 7.2 | 0.4 |
| 2 2 −1 | 2.7017 | 33.13 | 4 | 119.5 | 17.0 | 32.5 | 7.3 |
| 2 2 1 | 2.6238 | 34.14 | 4 | 73.3 | 6.0 | 39.5 | 10.1 |
| 6 0 −3 | 2.5472 | 35.21 | 2 | 54.8 | 1.6 | 33.4 | 3.4 |
| 5 1 −3 | 2.4995 | 35.90 | 4 | 59.5 | 3.5 | 14.0 | 1.2 |
| 5 1 2 | 2.4974 | 35.93 | 4 | 49.4 | 2.4 | 18.7 | 2.1 |
| 7 1 −1 | 2.4969 | 35.94 | 4 | 55.3 | 3.1 | 12.8 | 1.0 |
| 0 2 2 | 2.4928 | 36.00 | 4 | 68.7 | 4.7 | 19.8 | 2.3 |
| 2 2 −2 | 2.4719 | 36.31 | 4 | 63.3 | 3.9 | 8.1 | 0.4 |
| 4 2 0 | 2.4706 | 36.33 | 4 | 61.8 | 3.7 | 15.0 | 1.3 |
| 7 1 0 | 2.4650 | 36.42 | 4 | 56.4 | 3.1 | 4.2 | 0.1 |
| 3 1 3 | 2.4571 | 36.54 | 4 | 58.0 | 3.2 | 6.5 | 0.2 |
| 4 2 −1 | 2.4556 | 36.56 | 4 | 88.0 | 7.4 | 15.7 | 1.4 |
| 8 0 −1 | 2.4284 | 36.99 | 2 | 62.6 | 1.8 | 35.6 | 3.5 |
| 4 0 −4 | 2.3894 | 37.61 | 2 | 19.3 | 0.2 | 107.3 | 31.3 |
| 8 0 0 | 2.3849 | 37.69 | 2 | 25.6 | 0.3 | 112.1 | 34.0 |
| 7 1 −2 | 2.3786 | 37.79 | 4 | 53.2 | 2.5 | 16.7 | 1.5 |
| 2 2 2 | 2.3559 | 38.17 | 4 | 71.6 | 4.5 | 101.9 | 55.0 |
| 4 2 1 | 2.3418 | 38.41 | 4 | 51.8 | 2.3 | 12.1 | 0.8 |
| 4 2 −2 | 2.3040 | 39.06 | 4 | 42.0 | 1.5 | 15.0 | 1.1 |
| 3 1 −4 | 2.2695 | 39.68 | 4 | 62.8 | 3.2 | 12.6 | 0.8 |
| 2 2 −3 | 2.1778 | 41.43 | 4 | 26.2 | 0.5 | 18.8 | 1.6 |
| 6 0 −4 | 2.1638 | 41.71 | 2 | 75.9 | 2.1 | 28.2 | 1.8 |
| 7 1 −3 | 2.1636 | 41.71 | 4 | 57.9 | 2.4 | 19.6 | 1.7 |
| 6 2 −1 | 2.1484 | 42.02 | 4 | 19.8 | 0.3 | 18.0 | 1.4 |
| 6 2 0 | 2.1380 | 42.24 | 4 | 24.3 | 0.4 | 28.4 | 3.6 |
| 4 2 2 | 2.1253 | 42.50 | 4 | 65.0 | 2.9 | 20.3 | 1.8 |
| 5 1 −4 | 2.1243 | 42.52 | 4 | 69.1 | 3.3 | 17.3 | 1.3 |
| 6 2 −2 | 2.0625 | 43.86 | 4 | 354.7 | 80.6 | 155.5 | 100.0 |
| 2 2 3 | 2.0602 | 43.91 | 4 | 62.1 | 2.5 | 35.4 | 5.2 |
| 4 0 4 | 2.0363 | 44.46 | 2 | 422.0 | 55.4 | 186.4 | 70.2 |
| 3 1 4 | 2.0258 | 44.70 | 4 | 55.7 | 1.9 | 16.4 | 1.1 |
| 9 1 −1 | 2.0237 | 44.75 | 4 | 68.2 | 2.8 | 11.7 | 0.5 |
| 9 1 0 | 1.9901 | 45.54 | 4 | 67.1 | 2.7 | 18.8 | 1.4 |
| 9 1 −2 | 1.9749 | 45.92 | 4 | 59.3 | 2.0 | 29.5 | 3.3 |
| 4 0 −5 | 1.9639 | 46.19 | 2 | 60.1 | 1.0 | 36.6 | 2.5 |
| 7 1 −4 | 1.9209 | 47.28 | 4 | 63.6 | 2.2 | 31.1 | 3.5 |
| 1 3 0 | 1.9158 | 47.42 | 4 | 76.3 | 3.1 | 25.7 | 2.4 |
| 6 2 −3 | 1.9104 | 47.56 | 4 | 57.3 | 1.8 | 17.4 | 1.1 |
| 2 2 −4 | 1.8947 | 47.98 | 4 | 19.7 | 0.2 | 26.1 | 2.4 |
| 3 1 −5 | 1.8887 | 48.14 | 4 | 59.0 | 1.8 | 11.6 | 0.5 |
| 1 3 −1 | 1.8876 | 48.17 | 4 | 65.2 | 2.2 | 21.9 | 1.7 |
| 4 2 3 | 1.8866 | 48.20 | 4 | 64.8 | 2.2 | 35.4 | 4.4 |
| 9 1 1 | 1.8854 | 48.23 | 4 | 57.0 | 1.7 | 12.3 | 0.5 |
| 6 2 2 | 1.8745 | 48.53 | 4 | 58.2 | 1.7 | 15.3 | 0.8 |
| 1 3 1 | 1.8738 | 48.55 | 4 | 75.4 | 2.9 | 22.1 | 1.7 |
| 9 1 −3 | 1.8597 | 48.94 | 4 | 148.5 | 11.0 | 53.7 | 9.9 |
| 4 2 −4 | 1.8411 | 49.47 | 4 | 109.2 | 5.8 | 34.9 | 4.1 |
| 8 2 0 | 1.8390 | 49.53 | 4 | 108.3 | 5.7 | 36.2 | 4.4 |
| 3 3 −1 | 1.8303 | 49.78 | 4 | 87.4 | 3.7 | 35.1 | 4.1 |
| 1 1 5 | 1.8269 | 49.88 | 4 | 137.8 | 9.1 | 45.4 | 6.8 |
| 7 1 3 | 1.8249 | 49.93 | 4 | 137.2 | 9.0 | 46.0 | 7.0 |
| 5 1 −5 | 1.8147 | 50.23 | 4 | 68.9 | 2.2 | 16.8 | 0.9 |
| 8 2 −2 | 1.8145 | 50.24 | 4 | 84.6 | 3.4 | 47.9 | 7.5 |
| 3 3 1 | 1.7935 | 50.87 | 4 | 62.6 | 1.8 | 9.2 | 0.3 |
| 2 2 4 | 1.7915 | 50.93 | 4 | 73.2 | 2.4 | 26.7 | 2.3 |
| 1 3 2 | 1.7743 | 51.46 | 4 | 91.1 | 3.7 | 11.9 | 0.4 |
| 5 3 −1 | 1.7192 | 53.24 | 4 | 59.3 | 1.5 | 24.8 | 1.8 |
| 8 2 −3 | 1.7187 | 53.26 | 4 | 103.8 | 4.4 | 38.2 | 4.4 |
| 3 3 2 | 1.6955 | 54.04 | 4 | 99.9 | 4.0 | 19.3 | 1.1 |
| 6 2 3 | 1.6945 | 54.08 | 4 | 98.9 | 3.9 | 36.0 | 3.8 |
| 7 1 −5 | 1.6929 | 54.13 | 4 | 217.1 | 18.7 | 28.6 | 2.4 |
| 11 1 −1 | 1.6905 | 54.22 | 4 | 220.1 | 19.2 | 30.7 | 2.7 |
| 2 0 −6 | 1.6767 | 54.70 | 2 | 230.1 | 10.3 | 32.0 | 1.5 |
| 10 0 2 | 1.6736 | 54.81 | 2 | 227.2 | 10.0 | 26.8 | 1.0 |
| 1 3 −3 | 1.6698 | 54.94 | 4 | 157.6 | 9.5 | 19.7 | 1.1 |
| 5 3 −2 | 1.6694 | 54.96 | 4 | 61.4 | 1.4 | 16.6 | 0.8 |
| 5 3 1 | 1.6690 | 54.97 | 4 | 158.9 | 9.7 | 20.0 | 1.1 |
| 4 2 4 | 1.6642 | 55.14 | 4 | 205.1 | 16.0 | 36.4 | 3.7 |
| 11 1 0 | 1.6612 | 55.25 | 4 | 60.9 | 1.4 | 30.7 | 2.6 |
| 3 3 −3 | 1.6479 | 55.74 | 4 | 77.5 | 2.2 | 19.7 | 1.1 |
| 1 3 3 | 1.6417 | 55.97 | 4 | 62.6 | 1.4 | 13.1 | 0.5 |
| 0 2 5 | 1.6298 | 56.41 | 4 | 67.8 | 1.7 | 12.1 | 0.4 |
| 8 2 −4 | 1.5934 | 57.82 | 4 | 72.8 | 1.8 | 27.9 | 2.0 |
| 10 2 −2 | 1.5924 | 57.86 | 4 | 64.0 | 1.4 | 24.6 | 1.6 |
| 5 3 −3 | 1.5815 | 58.30 | 4 | 69.3 | 1.6 | 24.9 | 1.6 |
| 7 3 −1 | 1.5808 | 58.32 | 4 | 65.5 | 1.4 | 25.3 | 1.7 |
| 7 3 0 | 1.5727 | 58.66 | 4 | 87.4 | 2.5 | 7.3 | 0.1 |
| 3 3 3 | 1.5706 | 58.74 | 4 | 69.0 | 1.6 | 20.7 | 1.1 |
| 5 1 −6 | 1.5690 | 58.81 | 4 | 49.3 | 0.8 | 26.1 | 1.7 |
| 2 2 5 | 1.5654 | 58.95 | 4 | 88.8 | 2.6 | 27.0 | 1.8 |
| 7 3 −2 | 1.5495 | 59.62 | 4 | 69.5 | 1.5 | 23.2 | 1.3 |
| 10 2 −3 | 1.5338 | 60.29 | 4 | 87.2 | 2.4 | 36.9 | 3.3 |
| 6 2 4 | 1.5206 | 60.87 | 4 | 71.8 | 1.6 | 33.5 | 2.7 |
| 3 3 −4 | 1.5181 | 60.98 | 4 | 84.4 | 2.2 | 3.1 | 0.0 |
| 8 2 3 | 1.5117 | 61.27 | 4 | 77.5 | 1.8 | 20.4 | 1.0 |
| 7 3 −3 | 1.4852 | 62.49 | 4 | 60.3 | 1.0 | 29.1 | 2.0 |
| 12 0 −4 | 1.4732 | 63.05 | 2 | 295.8 | 12.3 | 147.4 | 24.9 |
| 5 3 −4 | 1.4723 | 63.10 | 4 | 80.2 | 1.8 | 15.8 | 0.6 |
| 4 2 5 | 1.4717 | 63.12 | 4 | 57.3 | 0.9 | 31.9 | 2.3 |
| 2 2 −6 | 1.4501 | 64.18 | 4 | 266.0 | 19.2 | 141.5 | 44.8 |
| 10 2 −4 | 1.4490 | 64.23 | 4 | 67.8 | 1.2 | 28.2 | 1.8 |
| 10 2 2 | 1.4481 | 64.28 | 4 | 269.7 | 19.7 | 145.2 | 47.1 |
| 0 4 0 | 1.4441 | 64.47 | 2 | 175.7 | 4.1 | 101.9 | 11.5 |
| 4 2 −6 | 1.4377 | 64.79 | 4 | 80.6 | 1.7 | 54.3 | 6.5 |
| 0 4 1 | 1.4289 | 65.24 | 4 | 86.0 | 1.9 | 37.2 | 3.0 |
| 2 4 0 | 1.4279 | 65.30 | 4 | 100.6 | 2.6 | 56.2 | 6.9 |
| 9 3 0 | 1.4253 | 65.43 | 4 | 75.9 | 1.5 | 7.7 | 0.1 |
| 2 4 −1 | 1.4190 | 65.76 | 4 | 115.8 | 3.5 | 43.9 | 4.2 |
| 2 4 1 | 1.4074 | 66.37 | 4 | 70.3 | 1.2 | 26.7 | 1.5 |
| 6 2 −6 | 1.3949 | 67.04 | 4 | 58.4 | 0.8 | 27.5 | 1.6 |
| 1 3 −5 | 1.3884 | 67.39 | 4 | 60.7 | 0.9 | 30.1 | 1.9 |
| 10 0 −6 | 1.3862 | 67.52 | 2 | 119.8 | 1.7 | 37.2 | 1.4 |
| 0 4 2 | 1.3860 | 67.53 | 4 | 63.0 | 1.0 | 33.7 | 2.4 |
| 14 0 −2 | 1.3845 | 67.61 | 2 | 121.5 | 1.8 | 41.0 | 1.7 |
| 4 4 −1 | 1.3795 | 67.89 | 4 | 96.6 | 2.2 | 35.8 | 2.6 |
| 5 1 −7 | 1.3745 | 68.17 | 4 | 123.6 | 3.6 | 50.5 | 5.2 |
| 13 1 1 | 1.3719 | 68.32 | 4 | 125.0 | 3.7 | 54.5 | 6.1 |
| 6 2 5 | 1.3643 | 68.75 | 4 | 51.9 | 0.6 | 35.6 | 2.6 |
| 1 3 5 | 1.3616 | 68.90 | 4 | 72.7 | 1.2 | 34.0 | 2.3 |
| 7 3 3 | 1.3608 | 68.95 | 4 | 74.4 | 1.3 | 35.3 | 2.5 |
| 6 0 6 | 1.3575 | 69.14 | 2 | 115.0 | 1.5 | 36.5 | 1.3 |
| 5 3 4 | 1.3560 | 69.23 | 4 | 69.6 | 1.1 | 32.8 | 2.2 |
| 12 2 1 | 1.3478 | 69.71 | 4 | 83.1 | 1.6 | 32.4 | 2.1 |

### Limits

As a test, six supercells were drawn from the harmonic phonons' own distribution of displacements, with zero-point motion. This is the rms force that the harmonic constants miss in them, as a share of the whole, at the first of 100, 300 and 600 K where it passes 40%. A large share need not shift an element's mean frequency much.

| T (K) | All atoms of S366 | F | K | Mn | Co | Cu | Zn | Pt |
| --- | --- | --- | --- | --- | --- | --- | --- | --- |
| 300 | 34% | 32% | 47% | 33% | 33% | 28% | 37% | 24% |
| 600 | 50% | 50% | 65% | 41% | 40% | 39% | 43% | 32% |

Texture, absorption, anomalous scattering and diffuse scattering are left out. The neutron pattern is the nuclei's alone, with no magnetic lines. In S366 50% of the rms force at 600 K isn't harmonic, so its values at that temperature and above are rough. For K in S366 47% of the rms force isn't harmonic at 300 K, so that element's motion is rough from there. No separate long-range electric term is added to the phonons, so the splitting of longitudinal from transverse optical modes is missing at Γ and rough near it. Fluorescence from Co and Mn would raise the background at this wavelength (copper Kα₁).

## Local structure and the atoms' vibrations of polymorph S366

The phonons here are calculated in the learned interatomic potential that was used for the structure search.

Total scattering and X-ray absorption fine structure see distances between atoms, blurred by vibration. Neighbours tend to move together, so the blur is less than their separate motions would give. For two atoms joined by the unit vector d, the mean square relative displacement is σ² = d·U₁·d + d·U₂·d − 2⟨(d·u₁)(d·u₂)⟩, where U is an atom's own mean square displacement and the last term is summed over all the phonons with their phases.

### Polymorph S366

The phonons are the learned potential's, from a supercell of 400 atoms and a mesh of 10×6×6 wave vectors. Distances are those of its static structure, with no thermal expansion.

#### Near contacts

Each row is a set of contacts that symmetry makes equal, in the first shell of its two elements. Two elements are listed if their shortest distance is within 1.25 times the larger of their nearest-neighbour distances. A shell ends at the widest gap in their distances that begins within 1.35 times the shortest. σ² is in Å². The last column is the share of the two atoms' separate motion at 300 K that their moving together removes.

| Pair | Length (Å) | In the primitive cell | σ² at 20 K | σ² at 100 K | σ² at 200 K | σ² at 300 K | σ² at 450 K | σ² at 600 K | Correlation |
| --- | --- | --- | --- | --- | --- | --- | --- | --- | --- |
| K–F | 2.463 | 2 | 0.0046 | 0.0050 | 0.0066 | 0.0088 | 0.0124 | 0.0161 | 69% |
| K–F | 2.527 | 2 | 0.0052 | 0.0059 | 0.0083 | 0.0113 | 0.0160 | 0.0210 | 65% |
| K–F | 2.575 | 2 | 0.0062 | 0.0074 | 0.0110 | 0.0153 | 0.0221 | 0.0290 | 63% |
| K–F | 2.619 | 2 | 0.0070 | 0.0088 | 0.0137 | 0.0193 | 0.0281 | 0.0371 | 59% |
| K–F | 2.644 | 2 | 0.0064 | 0.0077 | 0.0114 | 0.0159 | 0.0230 | 0.0303 | 45% |
| K–F | 2.718 | 2 | 0.0072 | 0.0090 | 0.0139 | 0.0196 | 0.0285 | 0.0376 | 35% |
| K–F | 2.720 | 2 | 0.0086 | 0.0118 | 0.0193 | 0.0277 | 0.0407 | 0.0538 | 52% |
| K–F | 2.734 | 2 | 0.0073 | 0.0091 | 0.0141 | 0.0199 | 0.0289 | 0.0382 | 33% |
| K–F | 2.743 | 2 | 0.0083 | 0.0114 | 0.0186 | 0.0266 | 0.0391 | 0.0517 | 35% |
| K–F | 2.757 | 2 | 0.0083 | 0.0111 | 0.0181 | 0.0259 | 0.0379 | 0.0502 | 30% |
| K–F | 2.762 | 2 | 0.0084 | 0.0112 | 0.0182 | 0.0260 | 0.0381 | 0.0505 | 30% |
| K–F | 2.769 | 2 | 0.0073 | 0.0095 | 0.0149 | 0.0210 | 0.0307 | 0.0405 | 25% |
| K–F | 2.780 | 2 | 0.0090 | 0.0126 | 0.0209 | 0.0301 | 0.0443 | 0.0587 | 23% |
| K–F | 2.801 | 2 | 0.0087 | 0.0118 | 0.0194 | 0.0278 | 0.0408 | 0.0540 | 26% |
| K–F | 2.819 | 2 | 0.0095 | 0.0138 | 0.0233 | 0.0337 | 0.0497 | 0.0659 | 19% |
| K–F | 2.820 | 2 | 0.0092 | 0.0130 | 0.0217 | 0.0313 | 0.0460 | 0.0610 | 20% |
| K–F | 2.821 | 2 | 0.0086 | 0.0116 | 0.0191 | 0.0274 | 0.0402 | 0.0532 | 21% |
| K–F | 2.824 | 2 | 0.0089 | 0.0124 | 0.0206 | 0.0296 | 0.0435 | 0.0576 | 18% |
| K–F | 2.826 | 2 | 0.0090 | 0.0125 | 0.0208 | 0.0300 | 0.0441 | 0.0584 | 14% |
| K–F | 2.827 | 2 | 0.0095 | 0.0137 | 0.0231 | 0.0334 | 0.0492 | 0.0652 | 25% |
| K–F | 2.828 | 2 | 0.0089 | 0.0126 | 0.0211 | 0.0304 | 0.0447 | 0.0592 | 18% |
| K–F | 2.847 | 2 | 0.0096 | 0.0144 | 0.0246 | 0.0356 | 0.0526 | 0.0697 | 16% |
| K–F | 2.864 | 2 | 0.0096 | 0.0142 | 0.0241 | 0.0348 | 0.0514 | 0.0681 | 18% |
| K–F | 2.864 | 2 | 0.0102 | 0.0159 | 0.0275 | 0.0400 | 0.0592 | 0.0785 | 16% |
| K–F | 2.870 | 2 | 0.0088 | 0.0124 | 0.0206 | 0.0296 | 0.0436 | 0.0577 | 13% |
| K–F | 2.872 | 2 | 0.0094 | 0.0134 | 0.0225 | 0.0325 | 0.0479 | 0.0635 | 14% |
| K–F | 2.875 | 2 | 0.0099 | 0.0156 | 0.0271 | 0.0394 | 0.0582 | 0.0772 | 3% |
| K–F | 2.876 | 2 | 0.0088 | 0.0123 | 0.0205 | 0.0294 | 0.0433 | 0.0573 | 12% |
| K–F | 2.880 | 2 | 0.0096 | 0.0138 | 0.0233 | 0.0336 | 0.0496 | 0.0657 | 11% |
| K–F | 2.891 | 2 | 0.0099 | 0.0146 | 0.0249 | 0.0360 | 0.0532 | 0.0705 | 16% |
| K–F | 2.906 | 2 | 0.0104 | 0.0172 | 0.0301 | 0.0439 | 0.0650 | 0.0863 | 10% |
| K–F | 2.926 | 2 | 0.0103 | 0.0160 | 0.0276 | 0.0401 | 0.0594 | 0.0787 | 8% |
| K–F | 2.946 | 2 | 0.0093 | 0.0136 | 0.0231 | 0.0333 | 0.0491 | 0.0651 | 5% |
| K–F | 2.952 | 2 | 0.0095 | 0.0137 | 0.0231 | 0.0334 | 0.0493 | 0.0653 | 6% |
| K–F | 2.982 | 2 | 0.0105 | 0.0173 | 0.0304 | 0.0443 | 0.0656 | 0.0870 | −2% |
| K–F | 2.983 | 2 | 0.0118 | 0.0200 | 0.0357 | 0.0522 | 0.0775 | 0.1029 | −1% |
| K–F | 3.019 | 2 | 0.0118 | 0.0201 | 0.0359 | 0.0526 | 0.0780 | 0.1036 | −8% |
| K–F | 3.022 | 2 | 0.0101 | 0.0152 | 0.0261 | 0.0379 | 0.0559 | 0.0741 | 3% |
| K–F | 3.034 | 2 | 0.0119 | 0.0219 | 0.0395 | 0.0579 | 0.0860 | 0.1143 | 0% |
| K–F | 3.041 | 2 | 0.0118 | 0.0210 | 0.0377 | 0.0553 | 0.0821 | 0.1090 | −9% |
| K–F | 3.046 | 2 | 0.0089 | 0.0133 | 0.0225 | 0.0324 | 0.0478 | 0.0633 | −1% |
| K–F | 3.126 | 2 | 0.0111 | 0.0183 | 0.0323 | 0.0472 | 0.0699 | 0.0928 | −6% |
| K–F | 3.151 | 2 | 0.0117 | 0.0210 | 0.0378 | 0.0554 | 0.0823 | 0.1093 | −16% |
| Mn–F | 2.068 | 2 | 0.0032 | 0.0033 | 0.0040 | 0.0050 | 0.0067 | 0.0086 | 64% |
| Mn–F | 2.076 | 2 | 0.0031 | 0.0033 | 0.0040 | 0.0050 | 0.0068 | 0.0087 | 62% |
| Mn–F | 2.156 | 2 | 0.0039 | 0.0042 | 0.0055 | 0.0072 | 0.0100 | 0.0130 | 49% |
| Co–F | 1.991 | 2 | 0.0029 | 0.0030 | 0.0035 | 0.0043 | 0.0058 | 0.0074 | 66% |
| Co–F | 2.013 | 2 | 0.0030 | 0.0032 | 0.0038 | 0.0048 | 0.0065 | 0.0083 | 64% |
| Co–F | 2.027 | 2 | 0.0032 | 0.0033 | 0.0040 | 0.0050 | 0.0068 | 0.0088 | 62% |
| Co–F | 2.037 | 2 | 0.0034 | 0.0035 | 0.0043 | 0.0055 | 0.0075 | 0.0097 | 59% |
| Co–F | 2.066 | 2 | 0.0036 | 0.0038 | 0.0048 | 0.0062 | 0.0085 | 0.0110 | 55% |
| Co–F | 2.087 | 2 | 0.0032 | 0.0036 | 0.0047 | 0.0062 | 0.0086 | 0.0111 | 54% |
| Cu–F | 1.833 | 2 | 0.0022 | 0.0022 | 0.0023 | 0.0027 | 0.0033 | 0.0041 | 82% |
| Cu–F | 1.924 | 2 | 0.0027 | 0.0029 | 0.0033 | 0.0041 | 0.0055 | 0.0070 | 71% |
| Cu–F | 1.976 | 2 | 0.0031 | 0.0033 | 0.0041 | 0.0052 | 0.0071 | 0.0091 | 63% |
| Cu–F | 1.994 | 2 | 0.0033 | 0.0036 | 0.0046 | 0.0059 | 0.0081 | 0.0105 | 58% |
| Cu–F | 2.215 | 2 | 0.0044 | 0.0054 | 0.0078 | 0.0107 | 0.0153 | 0.0201 | 38% |
| Cu–F | 2.289 | 2 | 0.0055 | 0.0069 | 0.0106 | 0.0149 | 0.0216 | 0.0284 | 39% |
| Zn–F | 1.966 | 2 | 0.0030 | 0.0031 | 0.0036 | 0.0044 | 0.0060 | 0.0076 | 70% |
| Zn–F | 2.005 | 2 | 0.0031 | 0.0033 | 0.0041 | 0.0052 | 0.0071 | 0.0091 | 62% |
| Zn–F | 2.039 | 2 | 0.0033 | 0.0036 | 0.0046 | 0.0060 | 0.0083 | 0.0107 | 57% |
| Zn–F | 2.042 | 2 | 0.0036 | 0.0039 | 0.0050 | 0.0065 | 0.0091 | 0.0118 | 54% |
| Zn–F | 2.049 | 2 | 0.0035 | 0.0038 | 0.0049 | 0.0064 | 0.0089 | 0.0115 | 53% |
| Zn–F | 2.080 | 2 | 0.0038 | 0.0043 | 0.0059 | 0.0078 | 0.0110 | 0.0143 | 46% |
| Pt–F | 1.969 | 2 | 0.0018 | 0.0018 | 0.0019 | 0.0022 | 0.0027 | 0.0034 | 89% |
| Pt–F | 1.987 | 2 | 0.0019 | 0.0019 | 0.0020 | 0.0023 | 0.0029 | 0.0036 | 81% |

Where a shell is narrow, a measurement sees its thermal σ² and the static variance of its lengths added together. By kind, and split at any gap of over 0.2 Å, these are:

| Pair | Contacts in the primitive cell | Mean length (Å) | Static variance (Å²) | Thermal σ² at 20 K (Å²) | At 300 K | Range of lengths (Å) | Range of σ² at 300 K |
| --- | --- | --- | --- | --- | --- | --- | --- |
| K–F | 86 | 2.845 | 0.0214 | 0.0091 | 0.0327 | 2.463 to 3.151 | 0.0088 to 0.0579 |
| Mn–F | 6 | 2.100 | 0.0016 | 0.0034 | 0.0057 | 2.068 to 2.156 | 0.0050 to 0.0072 |
| Co–F | 12 | 2.037 | 0.0010 | 0.0032 | 0.0053 | 1.991 to 2.087 | 0.0043 to 0.0062 |
| Cu–F from 1.83 Å | 8 | 1.932 | 0.0039 | 0.0028 | 0.0045 | 1.833 to 1.994 | 0.0027 to 0.0059 |
| Cu–F from 2.21 Å | 4 | 2.252 | 0.0014 | 0.0049 | 0.0128 | 2.215 to 2.289 | 0.0107 to 0.0149 |
| Zn–F | 12 | 2.030 | 0.0013 | 0.0034 | 0.0061 | 1.966 to 2.080 | 0.0044 to 0.0078 |
| Pt–F | 4 | 1.978 | 0.0001 | 0.0018 | 0.0023 | 1.969 to 1.987 | 0.0022 to 0.0023 |

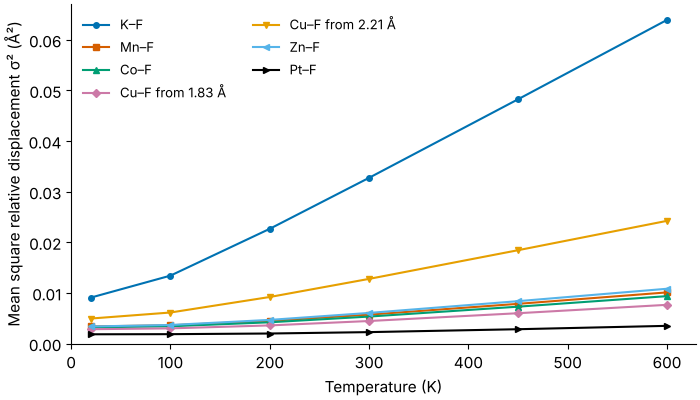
The mean σ² of each kind of near contact in S366. A stiff bond has a small value that rises slowly.

#### Pair distribution

Every pair within 13.5 Å adds a Gaussian of variance σ² at its distance. With ρᵢⱼ(r) the pairs of two elements per Å and per atom, each counted from both of its atoms, ρ the atoms per Å³ and w an element's weight, G(r) = Σ wᵢ·wⱼ·ρᵢⱼ(r)/(⟨w⟩²·r) − 4πr·ρ. Here ρ = 1/13.679. For X-rays w is taken as the atomic number, and for neutrons it is the natural element's scattering length in pymatgen's table. That length is negative for Mn, whose pairs with the other elements give negative peaks. At 300 K, in 1/Å²:

| r (Å) | X-rays | neutrons |
| --- | --- | --- |
| 1.20 | −1.10 | −1.10 |
| 1.30 | −1.19 | −1.19 |
| 1.40 | −1.29 | −1.29 |
| 1.50 | −1.38 | −1.38 |
| 1.60 | −1.47 | −1.47 |
| 1.70 | −1.54 | −1.53 |
| 1.80 | −1.17 | −0.87 |
| 1.90 | 0.55 | 0.84 |
| 2.00 | 3.93 | 3.06 |
| 2.10 | 0.95 | −0.20 |
| 2.20 | −1.10 | −1.41 |
| 2.30 | −1.70 | −1.59 |
| 2.40 | −1.74 | −1.57 |
| 2.50 | −1.47 | −1.08 |
| 2.60 | −0.92 | 0.23 |
| 2.70 | −0.17 | 2.33 |
| 2.80 | 0.40 | 4.06 |
| 2.90 | 0.36 | 4.08 |
| 3.00 | −0.29 | 2.41 |
| 3.10 | −1.01 | 0.34 |
| 3.20 | −1.07 | −1.03 |
| 3.30 | −0.31 | −1.50 |
| 3.40 | 0.87 | −1.38 |
| 3.50 | 1.61 | −1.24 |
| 3.60 | 1.56 | −1.37 |
| 3.70 | 1.19 | −1.42 |
| 3.80 | 0.47 | −1.41 |
| 3.90 | 0.19 | −1.05 |
| 4.00 | 1.41 | −0.45 |
| 4.10 | 1.14 | −0.45 |
| 4.20 | −0.56 | −0.83 |
| 4.30 | −0.97 | −0.67 |
| 4.40 | −0.24 | 0.12 |
| 4.50 | 0.80 | 0.92 |
| 4.60 | 1.28 | 1.31 |
| 4.70 | 0.96 | 1.50 |
| 4.80 | 0.21 | 1.78 |
| 4.90 | −0.37 | 2.09 |
| 5.00 | −0.84 | 1.93 |
| 5.10 | −1.58 | 1.01 |
| 5.20 | −2.44 | −0.33 |
| 5.30 | −2.91 | −1.45 |
| 5.40 | −2.52 | −1.97 |
| 5.50 | −1.67 | −1.85 |
| 5.60 | −0.64 | −1.12 |
| 5.70 | 0.94 | −0.25 |
| 5.80 | 1.59 | 0.04 |
| 5.90 | 1.33 | 0.15 |
| 6.00 | 1.66 | 0.65 |
| 6.10 | 1.55 | 1.03 |
| 6.20 | 0.70 | 1.11 |
| 6.30 | 0.10 | 1.24 |
| 6.40 | 0.11 | 1.29 |
| 6.50 | 0.86 | 0.97 |
| 6.60 | 1.88 | 0.15 |
| 6.70 | 2.05 | −0.99 |
| 6.80 | 1.32 | −1.87 |
| 6.90 | 0.63 | −2.09 |
| 7.00 | 0.46 | −1.73 |
| 7.10 | 0.63 | −1.16 |
| 7.20 | 0.34 | −0.70 |
| 7.30 | −0.22 | −0.19 |
| 7.40 | −0.44 | 0.67 |
| 7.50 | −0.82 | 1.55 |
| 7.60 | −1.49 | 1.91 |
| 7.70 | −2.16 | 1.47 |
| 7.80 | −2.72 | 0.33 |
| 7.90 | −3.08 | −0.96 |
| 8.00 | −3.08 | −1.77 |

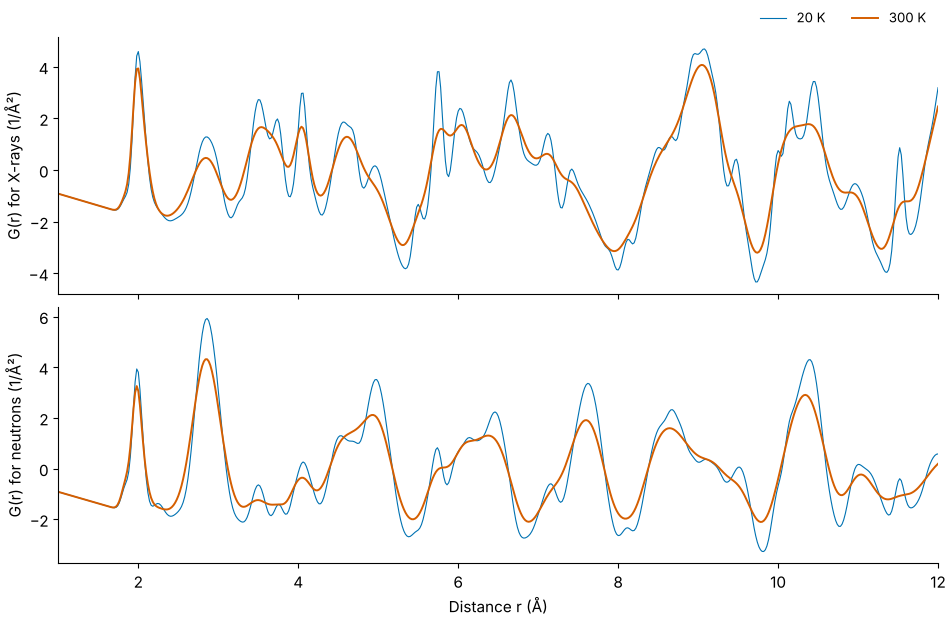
The reduced pair distribution function of S366 at 20 and 300 K, weighted for X-rays and for neutrons. The peaks' widths come from harmonic vibration alone, with no instrument's blur.

#### Kinetic energies and isotopes

An atom's kinetic energy K is half of its share of every mode's energy, and its mean force constant is its mass times its mean square angular frequency. K exceeds the classical 3kT/2 by an amount that, when hot, goes as the force constant over the mass, so among one element's sites the stiffest draws the heavy isotopes most. Modes too soft to count elsewhere are given their classical energy here. For a nominal isotope one unit heavier than the element's mean mass m, whether or not it has one, ln β = (K/kT − 3/2)/(m + 1), to first order in the mass. For the first site below at 300 K that is (45.930/25.852 − 1.5)/(19.00 + 1) = 13.83×10⁻³. Between two phases at equilibrium the difference of their 1000 ln β is the vibrational part of the fractionation, per thousand. In the heaviest elements the nucleus's size matters more.

| Element | Atoms | Nearest neighbour (Å) | K at 20 K (meV) | K at 300 K | K at 600 K | Force constant (N/m) | 1000 ln β at 300 K | At 600 K |
| --- | --- | --- | --- | --- | --- | --- | --- | --- |
| F | 2 | 1.833 | 25.664 | 45.930 | 81.343 | 116 | 13.83 | 3.66 |
| F | 2 | 1.966 | 22.795 | 44.111 | 80.328 | 85 | 10.31 | 2.68 |
| F | 2 | 1.924 | 25.684 | 45.436 | 81.042 | 107 | 12.88 | 3.37 |
| F | 2 | 1.969 | 30.425 | 48.006 | 82.459 | 151 | 17.85 | 4.74 |
| F | 2 | 1.994 | 22.791 | 44.114 | 80.329 | 85 | 10.32 | 2.68 |
| F | 2 | 1.976 | 23.409 | 44.571 | 80.581 | 93 | 11.21 | 2.93 |
| F | 2 | 1.987 | 26.196 | 46.603 | 81.733 | 129 | 15.14 | 4.04 |
| F | 2 | 1.991 | 23.010 | 44.636 | 80.628 | 94 | 11.33 | 2.97 |
| F | 2 | 2.005 | 23.947 | 44.797 | 80.704 | 96 | 11.64 | 3.04 |
| F | 2 | 2.037 | 22.954 | 43.967 | 80.241 | 82 | 10.04 | 2.60 |
| F | 2 | 2.066 | 22.322 | 43.620 | 80.051 | 76 | 9.36 | 2.41 |
| F | 2 | 2.027 | 23.363 | 44.363 | 80.462 | 89 | 10.80 | 2.81 |
| K | 2 | 2.527 | 12.337 | 40.304 | 78.328 | 48 | 1.47 | 0.37 |
| K | 2 | 2.463 | 12.448 | 40.340 | 78.347 | 49 | 1.51 | 0.38 |
| K | 2 | 2.575 | 12.576 | 40.315 | 78.333 | 48 | 1.48 | 0.37 |
| K | 2 | 2.743 | 11.694 | 40.056 | 78.200 | 40 | 1.23 | 0.31 |
| Mn | 1 | 2.068 | 20.752 | 42.982 | 79.716 | 190 | 2.91 | 0.75 |
| Co | 2 | 1.991 | 21.242 | 43.193 | 79.827 | 214 | 2.85 | 0.73 |
| Cu | 2 | 1.833 | 20.214 | 43.330 | 79.934 | 243 | 2.73 | 0.71 |
| Zn | 2 | 1.966 | 18.485 | 42.177 | 79.296 | 182 | 1.98 | 0.51 |
| Pt | 1 | 1.969 | 13.429 | 41.551 | 79.018 | 461 | 0.55 | 0.14 |

### Limits

As a test, six supercells were drawn from the harmonic phonons' own distribution of displacements, with zero-point motion. This is the rms force that the harmonic constants miss in them, as a share of the whole, at the first of 100, 300 and 600 K where it passes 40%. A large share need not shift an element's mean frequency much.

| T (K) | All atoms of S366 | F | K | Mn | Co | Cu | Zn | Pt |
| --- | --- | --- | --- | --- | --- | --- | --- | --- |
| 300 | 34% | 32% | 47% | 33% | 33% | 28% | 37% | 24% |
| 600 | 50% | 50% | 65% | 41% | 40% | 39% | 43% | 32% |

The motion is harmonic, so the peaks are symmetric. These values have no error bar of their own. The potential has no spins, so magnetic order, its heat capacity and its coupling to the lattice are left out. In S366 50% of the rms force at 600 K isn't harmonic, so its values at that temperature and above are rough. For K in S366 47% of the rms force isn't harmonic at 300 K, so that element's motion is rough from there. No separate long-range electric term is added to the phonons, so the splitting of longitudinal from transverse optical modes is missing at Γ and rough near it. The K–F shell has no clear end, as the next distance after 3.151 Å is 3.242 Å.

## Carrier masses of K8MnZn2Co2Cu2PtF24 (S366)

The bands are VASP's, in r²SCAN, with a Hubbard U where the polymorph has one.

The values are those of state S343, which stands for the polymorph.

### The bands

The cell, in Å, is the one relaxed in r²SCAN+rVV10, with 40 atoms. Tensors below are in its Cartesian frame, directions in square brackets are the nearest short multiples of its vectors, within 8°, and k-points are fractions of its reciprocal vectors.

```
    0.0000     5.7285     0.0000
   -1.9810     0.0000     9.7989
    9.6829    -2.8643    -0.0058
```

The density was found in r²SCAN+U without spin–orbit coupling, in VASP, with plane waves to 500 eV on a 5×3×5 mesh. rVV10, which serves the forces, is left out. U − J is 2.1 eV on Mn d, as fixed by matching HSE06's moment in this compound; 2.8 eV on Co d, as fixed by matching HSE06's moment in this compound; 3.3 eV on Cu d, as fixed by matching HSE06's moment in this compound. The moments were started parallel, which needn't be the lowest order, and the cell ended with 13.0 μB. That state is kept at every temperature. That parts the two spins' edges by 760 meV for holes and 467 meV for electrons. Once heat disorders the moments both spins would count alike, which can double a band's effective density of states and add up to (k/e) ln 2 to the size of its Seebeck coefficient.

VASP printed these iterations, with the energy, its change and the residuals:

```
       N       E                     dE             d eps       ncg     rms          rms(c)
DAV:   1     0.106163239575E+05    0.10616E+05   -0.14557E+05 27100   0.258E+03
DAV:   2     0.287895464069E+04   -0.77374E+04   -0.72390E+04 29580   0.112E+03
DAV:   3     0.284697529379E+03   -0.25943E+04   -0.24263E+04 40950   0.720E+02
DAV:   4    -0.382118723134E+03   -0.66682E+03   -0.61468E+03 44020   0.398E+02
DAV:   5    -0.511467079731E+03   -0.12935E+03   -0.12210E+03 44130   0.223E+02
DAV:   6    -0.537099356491E+03   -0.25632E+02   -0.24859E+02 43720   0.106E+02    0.832E+01
DAV:   7    -0.379102115149E+03    0.15800E+03   -0.21987E+02 40320   0.134E+02    0.731E+01
DAV:   8    -0.378710223747E+03    0.39189E+00   -0.10352E+02 41650   0.145E+02    0.474E+01
DAV:   9    -0.373029050266E+03    0.56812E+01   -0.33436E+01 42360   0.561E+01    0.348E+01
DAV:  10    -0.374203696177E+03   -0.11746E+01   -0.42111E+01 42970   0.727E+01    0.360E+01
DAV:  11    -0.372421421258E+03    0.17823E+01   -0.46861E+00 42710   0.356E+01    0.217E+01
DAV:  12    -0.374477396167E+03   -0.20560E+01   -0.31218E+00 41860   0.303E+01    0.169E+01
DAV:  13    -0.376239386445E+03   -0.17620E+01   -0.21923E+00 43270   0.368E+01    0.884E+00
DAV:  14    -0.376180277205E+03    0.59109E-01   -0.11299E+00 43980   0.187E+01    0.442E+00
DAV:  15    -0.376433559318E+03   -0.25328E+00   -0.29325E-01 43430   0.116E+01    0.240E+00
DAV:  16    -0.376458127168E+03   -0.24568E-01   -0.98237E-02 43850   0.351E+00    0.202E+00
DAV:  17    -0.376486202151E+03   -0.28075E-01   -0.29907E-02 43160   0.291E+00    0.173E+00
DAV:  18    -0.376477395770E+03    0.88064E-02   -0.18161E-02 43870   0.357E+00    0.153E+00
DAV:  19    -0.376469192958E+03    0.82028E-02   -0.14123E-02 38850   0.374E+00    0.132E+00
DAV:  20    -0.376469215639E+03   -0.22681E-04   -0.82194E-03 42150   0.150E+00    0.121E+00
DAV:  21    -0.376468408574E+03    0.80706E-03   -0.23494E-03 30980   0.159E+00    0.111E+00
DAV:  22    -0.376468080407E+03    0.32817E-03   -0.11450E-03 28100   0.358E-01    0.109E+00
DAV:  23    -0.376468815644E+03   -0.73524E-03   -0.73328E-04 21640   0.951E-01    0.105E+00
DAV:  24    -0.376475858048E+03   -0.70424E-02   -0.78864E-03 34570   0.237E+00    0.964E-01
DAV:  25    -0.376477538817E+03   -0.16808E-02   -0.36019E-03 36660   0.368E-01    0.951E-01
DAV:  26    -0.376477941080E+03   -0.40226E-03   -0.16808E-04 19540   0.243E-01    0.941E-01
DAV:  27    -0.376478039192E+03   -0.98112E-04   -0.78983E-05 17800   0.125E-01    0.942E-01
DAV:  28    -0.376483666439E+03   -0.56272E-02   -0.81557E-04 26570   0.902E-01    0.975E-01
DAV:  29    -0.376465397721E+03    0.18269E-01   -0.44421E-03 28660   0.155E+00    0.979E-01
DAV:  30    -0.376402174277E+03    0.63223E-01   -0.48905E-02 40690   0.438E+00    0.102E+00
DAV:  31    -0.376348998169E+03    0.53176E-01   -0.75100E-02 39610   0.500E+00    0.116E+00
DAV:  32    -0.376395614539E+03   -0.46616E-01   -0.21383E-02 40240   0.212E+00    0.106E+00
DAV:  33    -0.376403692465E+03   -0.80779E-02   -0.22778E-02 33350   0.452E+00    0.756E-01
DAV:  34    -0.376354611610E+03    0.49081E-01   -0.44833E-02 42230   0.505E+00    0.625E-01
DAV:  35    -0.376371331300E+03   -0.16720E-01   -0.20300E-02 39770   0.477E+00    0.447E-01
DAV:  36    -0.376355133322E+03    0.16198E-01   -0.28095E-02 39930   0.400E+00    0.275E-01
DAV:  37    -0.376363291950E+03   -0.81586E-02   -0.12818E-02 41130   0.114E+00    0.199E-01
DAV:  38    -0.376364896973E+03   -0.16050E-02   -0.12262E-03 26210   0.523E-01    0.161E-01
DAV:  39    -0.376365587143E+03   -0.69017E-03   -0.53421E-04 20970   0.505E-01    0.135E-01
DAV:  40    -0.376366211441E+03   -0.62430E-03   -0.31029E-04 21010   0.329E-01    0.110E-01
DAV:  41    -0.376366305275E+03   -0.93835E-04   -0.14981E-04 18850   0.198E-01    0.106E-01
DAV:  42    -0.376366432117E+03   -0.12684E-03   -0.19190E-04 19780   0.277E-01    0.107E-01
DAV:  43    -0.376366242015E+03    0.19010E-03   -0.53108E-05 16770   0.271E-01    0.111E-01
DAV:  44    -0.376366264791E+03   -0.22775E-04   -0.10537E-04 17980   0.108E-01    0.111E-01
DAV:  45    -0.376366269325E+03   -0.45344E-05   -0.49221E-05 15940   0.113E-01
   1 F= -.37636627E+03 E0= -.37636627E+03  d E =-.252186-105  mag=    13.0056
```

Transport needs the bands' slopes within a few kT of each edge, which a uniform mesh smooths over where a valley is narrow. So the levels were found on an 8×4×8 mesh. No band bends sharply enough near an edge to need a finer spacing there. The mesh has 78 distinct k-points. 13 valence and 6 conduction levels come within 1.2 eV of the edges, and BoltzTraP2 fitted each by a Fourier series that reaches 140 Å in real space. The density, the levels and the fit took 3910 s on 60 CPUs (Intel Xeon).

These are the levels in eV that VASP returned at those k-points, beginning with the nearest to either edge. V1 is the highest valence level and C1 the lowest conduction level.

| k | V3 | V2 | V1 | C1 | C2 | C3 |
| --- | --- | --- | --- | --- | --- | --- |
| (0.5, 0.5, 0) | 2.3504 | 2.5807 | 3.1075 | 4.7390 | 4.7562 | 5.0379 |
| (0.5, 0.5, 0.125) | 2.3504 | 2.5808 | 3.1075 | 4.7390 | 4.7563 | 5.0378 |
| (0.5, 0.5, 0.25) | 2.3504 | 2.5808 | 3.1075 | 4.7390 | 4.7563 | 5.0378 |
| (0.375, 0, 0.25) | 2.3450 | 2.6711 | 3.0795 | 4.6940 | 4.8133 | 5.0586 |
| (0.5, 0, 0.25) | 2.3511 | 2.5979 | 3.0983 | 4.6967 | 4.7970 | 5.0588 |
| (0.5, 0, 0) | 2.3511 | 2.5977 | 3.0984 | 4.6968 | 4.7968 | 5.0588 |
| (0.5, 0, 0.125) | 2.3511 | 2.5978 | 3.0984 | 4.6968 | 4.7969 | 5.0588 |
| (0.5, 0.25, 0) | 2.3507 | 2.5890 | 3.1030 | 4.7118 | 4.7824 | 5.0486 |
| (0.5, 0.25, 0.125) | 2.3507 | 2.5891 | 3.1030 | 4.7116 | 4.7825 | 5.0486 |
| (0.5, 0.25, 0.25) | 2.3507 | 2.5892 | 3.1030 | 4.7117 | 4.7825 | 5.0487 |
| (0.5, 0.25, 0.375) | 2.3507 | 2.5891 | 3.1030 | 4.7118 | 4.7824 | 5.0486 |
| (0.375, 0, 0.125) | 2.3440 | 2.6660 | 3.0791 | 4.6997 | 4.8077 | 5.0571 |
| (0.25, 0, 0.375) | 2.3373 | 2.8190 | 3.0276 | 4.7040 | 4.8389 | 5.0539 |
| (0.375, 0.5, 0.25) | 2.3430 | 2.6544 | 3.0952 | 4.7344 | 4.7724 | 5.0335 |
| (0.375, 0.25, 0.25) | 2.3440 | 2.6629 | 3.0864 | 4.7077 | 4.7995 | 5.0472 |
| (0.25, 0, 0.25) | 2.3367 | 2.8169 | 3.0277 | 4.7085 | 4.8341 | 5.0524 |
| (0.375, 0, 0) | 2.3452 | 2.6587 | 3.0784 | 4.7087 | 4.7988 | 5.0550 |
| (0.375, 0.5, 0.125) | 2.3419 | 2.6503 | 3.0918 | 4.7378 | 4.7705 | 5.0346 |
| (0.375, 0.25, 0.125) | 2.3429 | 2.6586 | 3.0831 | 4.7095 | 4.7994 | 5.0482 |
| (0.375, 0.25, 0.375) | 2.3439 | 2.6623 | 3.0884 | 4.7115 | 4.7945 | 5.0455 |
| (0.375, 0.25, 0.5) | 2.3431 | 2.6574 | 3.0878 | 4.7200 | 4.7862 | 5.0440 |
| (0.375, 0.5, 0) | 2.3429 | 2.6443 | 3.0868 | 4.7438 | 4.7668 | 5.0360 |
| (0.375, 0.25, −0.375) | 2.3443 | 2.6508 | 3.0850 | 4.7293 | 4.7782 | 5.0437 |
| (0.375, 0, −0.25) | 2.3461 | 2.6536 | 3.0779 | 4.7162 | 4.7914 | 5.0535 |
| (0.375, 0.25, 0) | 2.3438 | 2.6521 | 3.0803 | 4.7162 | 4.7940 | 5.0479 |
| (0.375, 0.5, −0.25) | 2.3438 | 2.6401 | 3.0833 | 4.7501 | 4.7621 | 5.0371 |
| (0.25, 0.25, 0.25) | 2.3358 | 2.8120 | 3.0348 | 4.7177 | 4.8260 | 5.0425 |
| (0.375, 0.25, −0.25) | 2.3450 | 2.6465 | 3.0816 | 4.7318 | 4.7774 | 5.0447 |
| (0.125, 0, 0.375) | 2.3298 | 2.9541 | 2.9673 | 4.7193 | 4.8614 | 5.0466 |
| (0.25, 0.25, 0.375) | 2.3365 | 2.8136 | 3.0395 | 4.7196 | 4.8218 | 5.0394 |
| (0.375, 0.25, −0.125) | 2.3449 | 2.6471 | 3.0798 | 4.7253 | 4.7851 | 5.0465 |
| (0.25, 0, 0.125) | 2.3350 | 2.8115 | 3.0279 | 4.7209 | 4.8210 | 5.0486 |
| (0.25, 0.25, 0.125) | 2.3342 | 2.8075 | 3.0302 | 4.7237 | 4.8220 | 5.0436 |
| (0, 0, 0.5) | 2.3271 | 2.9381 | 3.0086 | 4.7242 | 4.8732 | 5.0439 |
| (0.125, 0, 0.25) | 2.3292 | 2.9523 | 2.9704 | 4.7292 | 4.8500 | 5.0426 |
| (0, 0, 0.375) | 2.3270 | 2.9397 | 3.0091 | 4.7294 | 4.8670 | 5.0414 |
| (0.25, 0.25, 0.5) | 2.3358 | 2.8111 | 3.0415 | 4.7295 | 4.8105 | 5.0360 |
| (0.125, 0.25, 0.375) | 2.3291 | 2.9524 | 2.9789 | 4.7309 | 4.8494 | 5.0338 |
| (0.125, 0.25, 0.25) | 2.3285 | 2.9512 | 2.9750 | 4.7328 | 4.8494 | 5.0376 |
| (0.25, 0.25, 0) | 2.3326 | 2.8025 | 3.0281 | 4.7362 | 4.8100 | 5.0419 |
| (0, 0.25, 0.375) | 2.3264 | 2.9485 | 3.0091 | 4.7367 | 4.8610 | 5.0332 |
| (0.25, 0, 0) | 2.3334 | 2.8061 | 3.0279 | 4.7377 | 4.8034 | 5.0448 |
| (0.125, 0.25, 0.5) | 2.3291 | 2.9522 | 2.9834 | 4.7378 | 4.8400 | 5.0284 |
| (0, 0.25, 0.5) | 2.3265 | 2.9535 | 3.0082 | 4.7392 | 4.8561 | 5.0273 |
| (0, 0.25, 0.25) | 2.3262 | 2.9461 | 3.0105 | 4.7427 | 4.8557 | 5.0359 |
| (0.125, 0.25, 0.125) | 2.3277 | 2.9506 | 2.9732 | 4.7429 | 4.8398 | 5.0377 |
| (0.25, 0.5, 0.375) | 2.3356 | 2.8080 | 3.0511 | 4.7429 | 4.7976 | 5.0247 |
| (0, 0, 0.25) | 2.3267 | 2.9438 | 3.0108 | 4.7441 | 4.8496 | 5.0355 |
| (0.25, 0.5, 0.25) | 2.3350 | 2.8063 | 3.0484 | 4.7447 | 4.7970 | 5.0260 |
| (0.25, 0.25, −0.375) | 2.3343 | 2.8061 | 3.0394 | 4.7458 | 4.7946 | 5.0342 |
| (0.125, 0, 0.125) | 2.3283 | 2.9518 | 2.9730 | 4.7474 | 4.8296 | 5.0368 |
| (0.25, 0, −0.125) | 2.3327 | 2.8040 | 3.0279 | 4.7482 | 4.7926 | 5.0432 |
| (0.25, 0.5, 0.125) | 2.3334 | 2.8022 | 3.0417 | 4.7491 | 4.7955 | 5.0290 |
| (0, 0.25, −0.375) | 2.3264 | 2.9579 | 3.0086 | 4.7507 | 4.8423 | 5.0216 |
| (0.25, 0.25, −0.125) | 2.3320 | 2.8002 | 3.0300 | 4.7524 | 4.7925 | 5.0385 |
| (0.125, 0.25, −0.375) | 2.3284 | 2.9511 | 2.9857 | 4.7529 | 4.8233 | 5.0246 |
| (0.25, 0.5, 0) | 2.3319 | 2.7982 | 3.0348 | 4.7541 | 4.7934 | 5.0320 |
| (0.125, 0.5, 0.375) | 2.3284 | 2.9505 | 2.9950 | 4.7558 | 4.8219 | 5.0164 |
| (0, 0.25, 0.125) | 2.3259 | 2.9478 | 3.0117 | 4.7563 | 4.8409 | 5.0339 |
| (0.25, 0.5, −0.125) | 2.3313 | 2.7964 | 3.0320 | 4.7564 | 4.7923 | 5.0333 |
| (0.125, 0.5, 0.25) | 2.3278 | 2.9497 | 2.9908 | 4.7582 | 4.8214 | 5.0201 |
| (0.125, 0.25, 0) | 2.3270 | 2.9509 | 2.9743 | 4.7593 | 4.8218 | 5.0340 |
| (0, 0.5, 0.5) | 2.3259 | 2.9688 | 3.0078 | 4.7610 | 4.8326 | 5.0121 |
| (0.125, 0.5, 0.125) | 2.3270 | 2.9492 | 2.9843 | 4.7618 | 4.8204 | 5.0253 |
| (0.25, 0.25, −0.25) | 2.3327 | 2.8016 | 3.0347 | 4.7619 | 4.7805 | 5.0353 |
| (0, 0.5, 0.375) | 2.3258 | 2.9667 | 3.0085 | 4.7621 | 4.8323 | 5.0145 |
| (0.125, 0.5, 0) | 2.3265 | 2.9494 | 2.9791 | 4.7645 | 4.8195 | 5.0289 |
| (0, 0.5, 0.25) | 2.3255 | 2.9616 | 3.0097 | 4.7649 | 4.8314 | 5.0201 |
| (0, 0, 0.125) | 2.3264 | 2.9482 | 3.0123 | 4.7665 | 4.8248 | 5.0294 |
| (0, 0.5, 0.125) | 2.3253 | 2.9567 | 3.0107 | 4.7678 | 4.8304 | 5.0257 |
| (0, 0.5, 0) | 2.3252 | 2.9546 | 3.0111 | 4.7690 | 4.8299 | 5.0281 |
| (0, 0.25, −0.25) | 2.3260 | 2.9591 | 3.0098 | 4.7695 | 4.8222 | 5.0194 |
| (0.125, 0, 0) | 2.3276 | 2.9522 | 2.9738 | 4.7699 | 4.8056 | 5.0326 |
| (0.125, 0.25, −0.25) | 2.3276 | 2.9505 | 2.9839 | 4.7744 | 4.8022 | 5.0247 |
| (0, 0.25, 0) | 2.3257 | 2.9523 | 3.0119 | 4.7754 | 4.8193 | 5.0282 |
| (0.125, 0.25, −0.125) | 2.3270 | 2.9507 | 2.9788 | 4.7799 | 4.7987 | 5.0286 |
| (0, 0, 0) | 2.3263 | 2.9500 | 3.0125 | 4.7881 | 4.8021 | 5.0268 |
| (0, 0.25, −0.125) | 2.3258 | 2.9569 | 3.0112 | 4.7909 | 4.8015 | 5.0222 |

BoltzTraP2 returned 3.1080 eV for the valence band's top and 4.6925 eV for the conduction band's bottom. Their difference is a gap of 1.585 eV, against 0.867 eV in the run that relaxed the cell, which had rVV10 and other settings, and no Hubbard term. The gap is left as it is, with no hybrid's correction.

A series can swing between its points, so 40 further k-points beside the edges were calculated and kept out of the fit:

| k | V1 calculated | V1 fitted | C1 calculated | C1 fitted |
| --- | --- | --- | --- | --- |
| (0.384, −0.007, 0.121) | 3.0818 | 3.0814 | 4.6991 | 4.6992 |
| (0.381, 0.039, 0.104) | 3.0805 | 3.0803 | 4.6997 | 4.6994 |
| (0.351, 0.024, 0.184) | 3.0712 | 3.0729 | 4.6983 | 4.6981 |
| (0.331, 0.102, 0.141) | 3.0632 | 3.0663 | 4.7039 | 4.7030 |
| (0.384, −0.007, 0.246) | 3.0822 | 3.0817 | 4.6937 | 4.6937 |
| (0.381, 0.039, 0.229) | 3.0814 | 3.0810 | 4.6942 | 4.6940 |
| (0.351, 0.024, 0.309) | 3.0718 | 3.0735 | 4.6946 | 4.6947 |
| (0.331, 0.102, 0.266) | 3.0651 | 3.0682 | 4.6986 | 4.6981 |
| (−0.491, −0.007, −0.004) | 3.0983 | 3.0983 | 4.6969 | 4.6968 |
| (−0.494, 0.039, −0.021) | 3.0986 | 3.0985 | 4.6973 | 4.6971 |
| (0.476, 0.024, 0.059) | 3.0977 | 3.0975 | 4.6965 | 4.6963 |
| (0.456, 0.102, 0.016) | 3.0963 | 3.0956 | 4.6996 | 4.6987 |
| (−0.491, −0.007, 0.121) | 3.0982 | 3.0982 | 4.6974 | 4.6974 |
| (−0.494, 0.039, 0.104) | 3.0985 | 3.0984 | 4.6977 | 4.6976 |
| (0.476, 0.024, 0.184) | 3.0978 | 3.0976 | 4.6950 | 4.6950 |
| (0.456, 0.102, 0.141) | 3.0968 | 3.0961 | 4.6968 | 4.6961 |
| (−0.491, −0.007, 0.246) | 3.0981 | 3.0981 | 4.6976 | 4.6976 |
| (−0.494, 0.039, 0.229) | 3.0984 | 3.0983 | 4.6978 | 4.6977 |
| (0.476, 0.024, 0.309) | 3.0979 | 3.0976 | 4.6949 | 4.6949 |
| (0.456, 0.102, 0.266) | 3.0974 | 3.0967 | 4.6961 | 4.6956 |
| (−0.491, 0.243, −0.004) | 3.1029 | 3.1029 | 4.7115 | 4.7113 |
| (−0.494, 0.289, −0.021) | 3.1043 | 3.1042 | 4.7167 | 4.7175 |
| (0.476, 0.274, 0.059) | 3.1028 | 3.1025 | 4.7129 | 4.7136 |
| (0.456, 0.352, 0.016) | 3.1025 | 3.1019 | 4.7224 | 4.7254 |
| (−0.491, 0.243, 0.121) | 3.1026 | 3.1026 | 4.7118 | 4.7116 |
| (−0.494, 0.289, 0.104) | 3.1040 | 3.1040 | 4.7169 | 4.7177 |
| (0.476, 0.274, 0.184) | 3.1035 | 3.1033 | 4.7123 | 4.7129 |
| (0.456, 0.352, 0.141) | 3.1041 | 3.1036 | 4.7206 | 4.7234 |
| (−0.491, 0.493, −0.004) | 3.1074 | 3.1074 | 4.7390 | 4.7390 |
| (−0.494, −0.461, −0.021) | 3.1073 | 3.1073 | 4.7368 | 4.7378 |
| (0.476, −0.476, 0.059) | 3.1073 | 3.1071 | 4.7383 | 4.7381 |
| (0.456, −0.398, 0.016) | 3.1047 | 3.1042 | 4.7339 | 4.7342 |
| (−0.491, 0.493, 0.121) | 3.1070 | 3.1070 | 4.7397 | 4.7395 |
| (−0.494, −0.461, 0.104) | 3.1070 | 3.1070 | 4.7374 | 4.7383 |
| (0.476, −0.476, 0.184) | 3.1080 | 3.1079 | 4.7366 | 4.7370 |
| (0.456, −0.398, 0.141) | 3.1062 | 3.1057 | 4.7303 | 4.7314 |
| (−0.491, 0.493, 0.246) | 3.1069 | 3.1068 | 4.7400 | 4.7398 |
| (−0.494, −0.461, 0.229) | 3.1070 | 3.1069 | 4.7378 | 4.7386 |
| (0.476, −0.476, 0.309) | 3.1080 | 3.1079 | 4.7359 | 4.7367 |
| (0.456, −0.398, 0.266) | 3.1065 | 3.1061 | 4.7274 | 4.7295 |

Over all the bands, weighted by how near each level is to its edge, the root mean square miss is 0.8 meV. The series overshoots the calculated edges by 1 meV at most.

### Valleys and band edges

A valley is a minimum of a band's distance from the gap. Minima with a barrier of under 15 meV between them count as one valley, which is placed at a point of symmetry if it holds one, and its depth is that of its lowest point. These lie within 0.3 eV of their edge. Copies are those that symmetry makes, less any that are joined in that way, and more copies or bands hold more carriers at the same energy. Each band here holds one electron to a cell, since the two spins are counted apart.

| Carriers | k | Depth (eV) | Copies | Bands |
| --- | --- | --- | --- | --- |
| holes | (0.5, 0.5, 0) | 0.000 | 1 | 1 |
| holes | (0, 0, 0) | 0.096 | 1 | 1 |
| holes | (0, 0.5, 0.5) | 0.139 | 1 | 1 |
| electrons | (0.5, 0, 0) | 0.000 | 1 | 1 |
| electrons | (0.5, 0.5, 0) | 0.062 | 1 | 1 |

The highest valence band is 0.14 eV wide among the calculated points, and the lowest conduction band 0.10 eV.

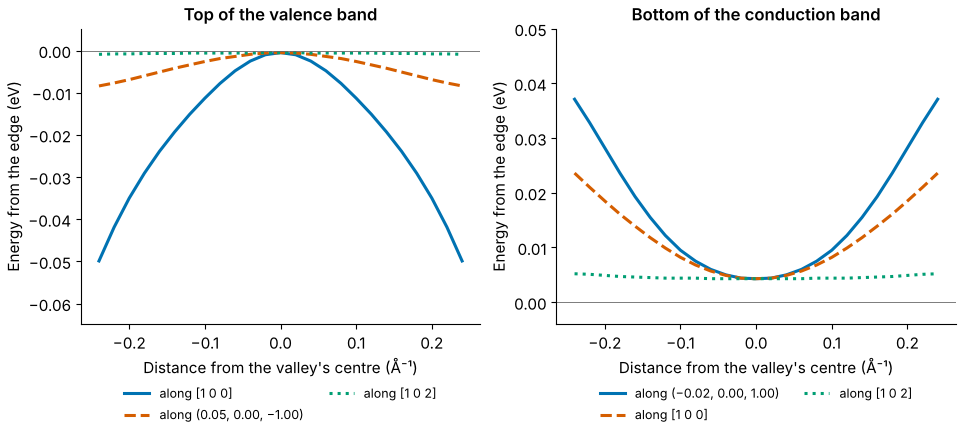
The interpolated bands of K8MnZn2Co2Cu2PtF24 (S366) near each edge, in r²SCAN+U, along the three principal axes of that side's conductivity. Thick lines are the band at the edge, and thin ones any of the next three that come into view. The two panels have their own scales.

The band at the holes' edge, in eV from that edge, through k = (0.5, 0.5, 0):

| Distance (Å⁻¹) | Along [1 0 0] | Along (0.05, 0.00, −1.00) | Along [1 0 2] |
| --- | --- | --- | --- |
| −0.24 | −0.0499 | −0.0084 | −0.0009 |
| −0.22 | −0.0419 | −0.0077 | −0.0008 |
| −0.20 | −0.0350 | −0.0069 | −0.0008 |
| −0.18 | −0.0291 | −0.0060 | −0.0007 |
| −0.16 | −0.0239 | −0.0051 | −0.0007 |
| −0.14 | −0.0193 | −0.0042 | −0.0007 |
| −0.12 | −0.0151 | −0.0034 | −0.0006 |
| −0.10 | −0.0113 | −0.0026 | −0.0006 |
| −0.08 | −0.0078 | −0.0019 | −0.0006 |
| −0.06 | −0.0048 | −0.0014 | −0.0006 |
| −0.04 | −0.0025 | −0.0009 | −0.0006 |
| −0.02 | −0.0010 | −0.0006 | −0.0005 |
| 0.00 | −0.0005 | −0.0005 | −0.0005 |
| 0.02 | −0.0010 | −0.0006 | −0.0005 |
| 0.04 | −0.0025 | −0.0009 | −0.0006 |
| 0.06 | −0.0048 | −0.0014 | −0.0006 |
| 0.08 | −0.0078 | −0.0019 | −0.0006 |
| 0.10 | −0.0113 | −0.0026 | −0.0006 |
| 0.12 | −0.0151 | −0.0034 | −0.0006 |
| 0.14 | −0.0193 | −0.0042 | −0.0007 |
| 0.16 | −0.0239 | −0.0051 | −0.0007 |
| 0.18 | −0.0291 | −0.0060 | −0.0007 |
| 0.20 | −0.0350 | −0.0069 | −0.0008 |
| 0.22 | −0.0419 | −0.0077 | −0.0008 |
| 0.24 | −0.0499 | −0.0084 | −0.0009 |

Its rise is its mean move away from the gap at ±0.04 Å⁻¹, and a parabola has m/mₑ = 3.81 eV Å² × k² over that rise. These masses are the fitted series' at this one point, and the next section's average over all the warm carriers. A rise that is smaller than the fit's miss of 0.8 meV gives only a rough one.

| Along | Rise (meV) | Mass (mₑ) |
| --- | --- | --- |
| [1 0 0] | 2.00 | 3.0 |
| (0.05, 0.00, −1.00) | 0.40 | 15 |
| [1 0 2] | 0.10 | flat |

The band at the electrons' edge, in eV from that edge, through k = (0.5, 0, 0):

| Distance (Å⁻¹) | Along (−0.02, 0.00, 1.00) | Along [1 0 0] | Along [1 0 2] |
| --- | --- | --- | --- |
| −0.24 | 0.0371 | 0.0236 | 0.0052 |
| −0.22 | 0.0328 | 0.0210 | 0.0051 |
| −0.20 | 0.0282 | 0.0185 | 0.0049 |
| −0.18 | 0.0236 | 0.0161 | 0.0047 |
| −0.16 | 0.0193 | 0.0139 | 0.0046 |
| −0.14 | 0.0155 | 0.0118 | 0.0045 |
| −0.12 | 0.0122 | 0.0099 | 0.0044 |
| −0.10 | 0.0095 | 0.0082 | 0.0044 |
| −0.08 | 0.0075 | 0.0068 | 0.0044 |
| −0.06 | 0.0060 | 0.0057 | 0.0043 |
| −0.04 | 0.0050 | 0.0049 | 0.0043 |
| −0.02 | 0.0044 | 0.0044 | 0.0043 |
| 0.00 | 0.0043 | 0.0043 | 0.0043 |
| 0.02 | 0.0044 | 0.0044 | 0.0043 |
| 0.04 | 0.0050 | 0.0049 | 0.0043 |
| 0.06 | 0.0060 | 0.0057 | 0.0043 |
| 0.08 | 0.0075 | 0.0068 | 0.0044 |
| 0.10 | 0.0095 | 0.0082 | 0.0044 |
| 0.12 | 0.0122 | 0.0099 | 0.0044 |
| 0.14 | 0.0155 | 0.0118 | 0.0045 |
| 0.16 | 0.0193 | 0.0139 | 0.0046 |
| 0.18 | 0.0236 | 0.0161 | 0.0047 |
| 0.20 | 0.0282 | 0.0185 | 0.0049 |
| 0.22 | 0.0328 | 0.0210 | 0.0051 |
| 0.24 | 0.0371 | 0.0236 | 0.0052 |

Its rises and masses are found in the same way. A rise that is smaller than the fit's miss gives only a rough mass.

| Along | Rise (meV) | Mass (mₑ) |
| --- | --- | --- |
| (−0.02, 0.00, 1.00) | 0.70 | 8.7 |
| [1 0 0] | 0.60 | 10 |
| [1 0 2] | 0.00 | flat |

### Effective masses

The mass that counts for conduction averages over every valley and band that the carriers occupy. With one time τ between collisions, σ = ne²τ/m, so the calculated σ/τ and n give the tensor 1/m without any knowledge of τ.

For holes at 300 K, BoltzTraP2 returned these densities and conductivities, with σ/τ in 10¹⁶ S/(m s):

| Fermi level into the band (eV) | Holes per cm³ | xx | xy | xz | yy | yz | zz |
| --- | --- | --- | --- | --- | --- | --- | --- |
| −0.270 | 1.20×10¹⁶ | 0.0001 | 0.0000 | 0.0000 | 0.0079 | 0.0000 | 0.0003 |
| −0.250 | 2.60×10¹⁶ | 0.0002 | 0.0000 | 0.0000 | 0.0170 | 0.0000 | 0.0006 |
| −0.230 | 5.64×10¹⁶ | 0.0005 | 0.0000 | 0.0000 | 0.0370 | 0.0000 | 0.0012 |
| −0.210 | 1.22×10¹⁷ | 0.0011 | 0.0000 | −0.0001 | 0.0801 | 0.0000 | 0.0027 |
| −0.190 | 2.65×10¹⁷ | 0.0023 | 0.0000 | −0.0002 | 0.1736 | 0.0000 | 0.0058 |
| −0.170 | 5.74×10¹⁷ | 0.0051 | 0.0000 | −0.0004 | 0.3762 | 0.0000 | 0.0127 |
| −0.150 | 1.24×10¹⁸ | 0.0110 | 0.0000 | −0.0008 | 0.8148 | 0.0000 | 0.0274 |
| −0.130 | 2.69×10¹⁸ | 0.0237 | 0.0000 | −0.0017 | 1.7625 | 0.0000 | 0.0592 |
| −0.110 | 5.81×10¹⁸ | 0.0511 | 0.0000 | −0.0036 | 3.8032 | 0.0000 | 0.1274 |
| −0.090 | 1.25×10¹⁹ | 0.1093 | 0.0000 | −0.0074 | 8.1643 | 0.0000 | 0.2720 |
| −0.070 | 2.65×10¹⁹ | 0.2308 | 0.0001 | −0.0145 | 17.3367 | 0.0000 | 0.5703 |
| −0.050 | 5.52×10¹⁹ | 0.4734 | 0.0001 | −0.0251 | 36.0093 | −0.0001 | 1.1542 |

Between those rows, the 1.0×10¹⁷ holes per cm³ of a net doping of 10¹⁷ have this σ/τ, in the same unit:

```
    0.000882     0.000000    -0.000063
    0.000000     0.065486     0.000000
   -0.000063     0.000000     0.002206
```

Dividing by ne²/mₑ = 0.2818, also in that unit, gives 1/m in 1/mₑ:

```
    0.00313     0.00000    -0.00022
    0.00000     0.23239     0.00000
   -0.00022     0.00000     0.00783
```

Its principal masses are 4.3 along [1 0 0], over 30 along (−0.05, 0.00, 1.00) and over 30 along [1 0 2]. The conductivity mass of grains side by side is their harmonic mean, 12.3 mₑ. The Fermi level lies 0.215 eV from the edge, inside the gap, where one parabolic band of free electrons would hold 6.08×10¹⁵ per cm³. The density-of-states mass is therefore (1.00×10¹⁷/6.08×10¹⁵)^(2/3) = 6.47 mₑ.

With four different tenths of the k-points left out of the fit, though never the two at the edges, the conductivity mass is 12.33, 12.33, 12.35 and 12.33. Its largest change, 0.023 mₑ, is taken as the error from the sampling.

For electrons at 300 K, BoltzTraP2 returned these densities and conductivities, with σ/τ in 10¹⁶ S/(m s):

| Fermi level into the band (eV) | Electrons per cm³ | xx | xy | xz | yy | yz | zz |
| --- | --- | --- | --- | --- | --- | --- | --- |
| −0.275 | 1.26×10¹⁶ | 0.0016 | 0.0000 | 0.0000 | 0.0016 | 0.0000 | 0.0028 |
| −0.255 | 2.73×10¹⁶ | 0.0034 | 0.0000 | 0.0000 | 0.0035 | 0.0000 | 0.0061 |
| −0.235 | 5.92×10¹⁶ | 0.0075 | 0.0000 | −0.0001 | 0.0076 | 0.0000 | 0.0132 |
| −0.215 | 1.28×10¹⁷ | 0.0162 | 0.0000 | −0.0002 | 0.0164 | 0.0000 | 0.0285 |
| −0.195 | 2.78×10¹⁷ | 0.0350 | 0.0000 | −0.0004 | 0.0355 | 0.0000 | 0.0618 |
| −0.175 | 6.03×10¹⁷ | 0.0759 | 0.0000 | −0.0009 | 0.0769 | 0.0000 | 0.1340 |
| −0.155 | 1.31×10¹⁸ | 0.1645 | 0.0000 | −0.0020 | 0.1666 | 0.0000 | 0.2901 |
| −0.135 | 2.83×10¹⁸ | 0.3560 | 0.0000 | −0.0042 | 0.3605 | 0.0000 | 0.6277 |
| −0.115 | 6.12×10¹⁸ | 0.7691 | 0.0000 | −0.0089 | 0.7780 | 0.0000 | 1.3546 |
| −0.095 | 1.32×10¹⁹ | 1.6555 | −0.0001 | −0.0181 | 1.6711 | 0.0000 | 2.9091 |
| −0.075 | 2.82×10¹⁹ | 3.5350 | −0.0002 | −0.0337 | 3.5519 | 0.0001 | 6.1813 |
| −0.055 | 5.96×10¹⁹ | 7.4249 | −0.0003 | −0.0487 | 7.3894 | 0.0002 | 12.8488 |

Between those rows, the 1.0×10¹⁷ electrons per cm³ of a net doping of 10¹⁷ have this σ/τ, in the same unit:

```
    0.012591    -0.000001    -0.000153
   -0.000001     0.012761     0.000000
   -0.000153     0.000000     0.022220
```

Dividing by ne²/mₑ = 0.2818, also in that unit, gives 1/m in 1/mₑ:

```
    0.04468     0.00000    -0.00054
    0.00000     0.04528     0.00000
   -0.00054     0.00000     0.07885
```

Its principal masses are 13 along (−0.02, 0.00, 1.00), 22 along [1 0 0] and 22 along [1 0 2]. The conductivity mass of grains side by side is their harmonic mean, 17.8 mₑ. The Fermi level lies 0.221 eV from the edge, inside the gap, where one parabolic band of free electrons would hold 4.87×10¹⁵ per cm³. The density-of-states mass is therefore (1.00×10¹⁷/4.87×10¹⁵)^(2/3) = 7.50 mₑ.

With four different tenths of the k-points left out of the fit, though never the two at the edges, the conductivity mass is 17.68, 17.70, 17.80 and 17.77. Its largest change, 0.092 mₑ, is taken as the error from the sampling. BoltzTraP2's four fits and sums, for both carriers, took 20 s on 4 CPUs (Intel Xeon @ 2.80GHz).

Hotter carriers reach further from the edge, where a band is no longer a parabola and other valleys begin:

| Carriers | T (K) | Lightest | Middle | Heaviest | Conductivity mass | Density-of-states mass |
| --- | --- | --- | --- | --- | --- | --- |
| holes | 300 | 4.30 | over 30 | over 30 | 12.3 | 6.47 |
| holes | 600 | 4.84 | over 30 | over 30 | 14.1 | 4.68 |
| holes | 900 | 5.21 | over 30 | over 30 | 15.2 | 3.86 |
| electrons | 300 | 12.7 | 22.1 | 22.4 | 17.8 | 7.50 |
| electrons | 600 | 24.0 | over 30 | over 30 | over 30 | 6.19 |
| electrons | 900 | over 30 | over 30 | over 30 | over 30 | 5.22 |

### The undoped crystal

A band holds carriers as N = 2(m kT/2πħ²)^(3/2) levels at its edge would, with m the density-of-states mass above. Heat then excites nᵢ = √(N_c N_v) exp(−E_g/2kT) of each kind. The gap is 1.585 eV, as these bands have it, and is kept at its value for atoms at rest.

| T (K) | N_c (per cm³) | N_v (per cm³) | E_g/2kT | nᵢ (per cm³) | Fermi level above the valence top (eV) |
| --- | --- | --- | --- | --- | --- |
| 300 | 5.15×10²⁰ | 4.13×10²⁰ | 30.65 | 2.26×10⁷ | 0.789 |
| 600 | 1.09×10²¹ | 7.19×10²⁰ | 15.32 | 1.96×10¹⁴ | 0.781 |
| 900 | 1.56×10²¹ | 9.87×10²⁰ | 10.22 | 4.54×10¹⁶ | 0.775 |

### Limits

A mass's error bar is its largest change when a tenth of the k-points is left out of the fit. That covers the sampling alone, and not the functional or the model. Any open shell's filling is the one in which the run settled, and wasn't compared with others. No Boltzmann mobility is given. Moments that heat has disordered would scatter the carriers and change their bands, which this calculation leaves out. Whether the crystal can be doped is a question for its defects.

Further known sources of error: the choice of spin order or orbital filling.

## Thermoelectric transport in K8MnZn2Co2Cu2PtF24 (S366)

The bands are VASP's, in r²SCAN, with a Hubbard U where the polymorph has one.

The values are those of state S343, which stands for the polymorph. The bands, and any rates of scattering, are those of the calculation of the carriers.

### From the bands alone

The Seebeck coefficient S is the mean entropy that a carrier takes with it, over its charge. It depends on how the time between collisions changes with energy, and not on its size, so with few carriers, all of one kind, the bands nearly settle it. Rigid bands are filled to each doping. Two simple models show how much it hangs on the scattering: one time for all carriers, and a rate in proportion to the density of states, as sound waves give. σ/τ is the conductivity for each second of that one time. A mean S is tr(σS)/tr σ, in which each direction counts by its conductivity, so off-diagonal terms can put it outside the three entries shown. The second model's rate can turn the sign of S, which is that model's doing and no prediction. Where heat excites about as many carriers as the doping gives, electrons and holes cancel in S, which then hangs on the gap and on the ratio of their times.

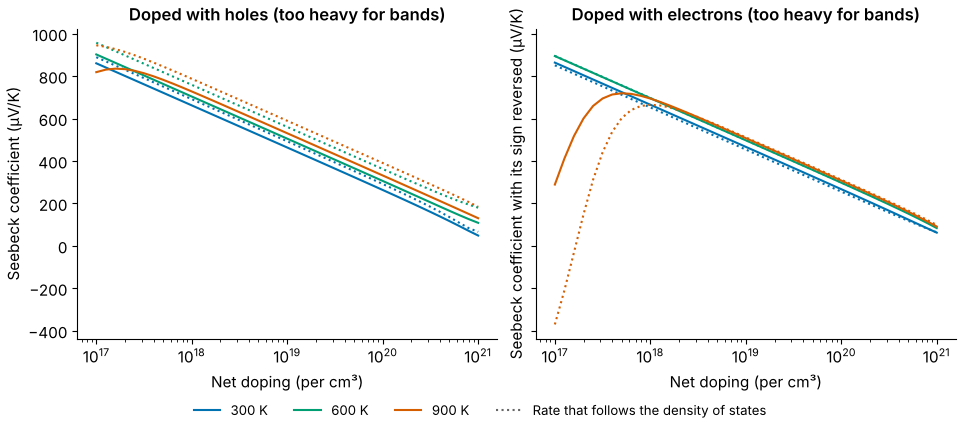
The Seebeck coefficient of K8MnZn2Co2Cu2PtF24 (S366) from its bands alone, for grains side by side. Solid lines give every carrier the same time between collisions, and dotted ones a rate of scattering in proportion to the density of states. Where the carriers are too heavy for bands, the values are only formal.

With holes, which are too heavy for band transport, so that these are formal values, BoltzTraP2's sums give the following, with S in μV/K:

| T (K) | Net doping per cm³ | Fermi level into the band (eV) | S xx | S yy | S zz | Mean S | Mean S in the second model | σ/τ (S/(m s)) |
| --- | --- | --- | --- | --- | --- | --- | --- | --- |
| 300 | 10¹⁷ | −0.215 | +828 | +862 | +809 | +860 | +889 | 2.29×10¹⁴ |
| 300 | 3×10¹⁷ | −0.187 | +734 | +768 | +714 | +766 | +795 | 6.86×10¹⁴ |
| 300 | 10¹⁸ | −0.156 | +630 | +664 | +611 | +662 | +691 | 2.29×10¹⁵ |
| 300 | 3×10¹⁸ | −0.127 | +535 | +569 | +516 | +567 | +597 | 6.86×10¹⁵ |
| 300 | 10¹⁹ | −0.096 | +431 | +466 | +412 | +463 | +493 | 2.28×10¹⁶ |
| 300 | 3×10¹⁹ | −0.067 | +336 | +370 | +317 | +368 | +397 | 6.84×10¹⁶ |
| 300 | 10²⁰ | −0.033 | +230 | +265 | +213 | +263 | +291 | 2.26×10¹⁷ |
| 300 | 3×10²⁰ | +0.004 | +129 | +166 | +119 | +165 | +189 | 6.66×10¹⁷ |
| 300 | 10²¹ | +0.075 | +22 | +49 | +45 | +49 | +66 | 1.94×10¹⁸ |
| 600 | 10¹⁷ | −0.459 | +856 | +904 | +854 | +902 | +957 | 2.01×10¹⁴ |
| 600 | 3×10¹⁷ | −0.402 | +762 | +809 | +760 | +807 | +863 | 6.02×10¹⁴ |
| 600 | 10¹⁸ | −0.340 | +658 | +705 | +656 | +704 | +759 | 2.00×10¹⁵ |
| 600 | 3×10¹⁸ | −0.283 | +563 | +610 | +561 | +609 | +664 | 6.01×10¹⁵ |
| 600 | 10¹⁹ | −0.221 | +459 | +507 | +458 | +505 | +560 | 2.00×10¹⁶ |
| 600 | 3×10¹⁹ | −0.163 | +364 | +412 | +363 | +410 | +466 | 6.00×10¹⁶ |
| 600 | 10²⁰ | −0.098 | +259 | +307 | +258 | +306 | +362 | 1.98×10¹⁷ |
| 600 | 3×10²⁰ | −0.032 | +159 | +211 | +161 | +210 | +269 | 5.80×10¹⁷ |
| 600 | 10²¹ | +0.066 | +37 | +110 | +45 | +108 | +180 | 1.73×10¹⁸ |
| 900 | 10¹⁷ | −0.701 | −447 | +887 | −181 | +819 | +945 | 2.28×10¹⁴ |
| 900 | 3×10¹⁷ | −0.626 | +317 | +828 | +488 | +816 | +886 | 5.71×10¹⁴ |
| 900 | 10¹⁸ | −0.535 | +618 | +730 | +640 | +728 | +787 | 1.85×10¹⁵ |
| 900 | 3×10¹⁸ | −0.449 | +573 | +636 | +573 | +634 | +693 | 5.54×10¹⁵ |
| 900 | 10¹⁹ | −0.356 | +474 | +532 | +473 | +531 | +589 | 1.85×10¹⁶ |
| 900 | 3×10¹⁹ | −0.270 | +380 | +437 | +378 | +436 | +495 | 5.53×10¹⁶ |
| 900 | 10²⁰ | −0.173 | +275 | +333 | +273 | +332 | +390 | 1.83×10¹⁷ |
| 900 | 3×10²⁰ | −0.078 | +176 | +238 | +174 | +236 | +295 | 5.39×10¹⁷ |
| 900 | 10²¹ | +0.054 | +57 | +132 | +51 | +130 | +184 | 1.69×10¹⁸ |

With four different tenths of the k-points left out of the fit, the mean S at 300 K and 10¹⁹ holes per cm³ is +463.3, +463.1, +463.0 and +463.4.

With electrons, which are too heavy for band transport, so that these are formal values, BoltzTraP2's sums give the following, with S in μV/K:

| T (K) | Net doping per cm³ | Fermi level into the band (eV) | S xx | S yy | S zz | Mean S | Mean S in the second model | σ/τ (S/(m s)) |
| --- | --- | --- | --- | --- | --- | --- | --- | --- |
| 300 | 10¹⁷ | −0.221 | −886 | −861 | −852 | −863 | −851 | 1.59×10¹⁴ |
| 300 | 3×10¹⁷ | −0.193 | −791 | −766 | −758 | −769 | −756 | 4.76×10¹⁴ |
| 300 | 10¹⁸ | −0.161 | −687 | −662 | −654 | −665 | −652 | 1.59×10¹⁵ |
| 300 | 3×10¹⁸ | −0.133 | −593 | −568 | −559 | −570 | −558 | 4.75×10¹⁵ |
| 300 | 10¹⁹ | −0.102 | −489 | −464 | −455 | −466 | −454 | 1.58×10¹⁶ |
| 300 | 3×10¹⁹ | −0.073 | −394 | −369 | −360 | −372 | −359 | 4.70×10¹⁶ |
| 300 | 10²⁰ | −0.040 | −289 | −265 | −255 | −267 | −255 | 1.52×10¹⁷ |
| 300 | 3×10²⁰ | −0.007 | −191 | −170 | −157 | −170 | −161 | 4.17×10¹⁷ |
| 300 | 10²¹ | +0.040 | −75 | −70 | −46 | −62 | −64 | 9.88×10¹⁷ |
| 600 | 10¹⁷ | −0.481 | −905 | −897 | −884 | −894 | −895 | 9.08×10¹³ |
| 600 | 3×10¹⁷ | −0.424 | −810 | −803 | −789 | −800 | −800 | 2.72×10¹⁴ |
| 600 | 10¹⁸ | −0.362 | −707 | −699 | −685 | −696 | −697 | 9.07×10¹⁴ |
| 600 | 3×10¹⁸ | −0.305 | −612 | −604 | −591 | −601 | −602 | 2.72×10¹⁵ |
| 600 | 10¹⁹ | −0.242 | −508 | −501 | −487 | −497 | −498 | 9.05×10¹⁵ |
| 600 | 3×10¹⁹ | −0.185 | −413 | −406 | −392 | −402 | −403 | 2.70×10¹⁶ |
| 600 | 10²⁰ | −0.121 | −308 | −301 | −287 | −298 | −299 | 8.79×10¹⁶ |
| 600 | 3×10²⁰ | −0.060 | −209 | −204 | −189 | −200 | −203 | 2.47×10¹⁷ |
| 600 | 10²¹ | +0.020 | −91 | −89 | −72 | −84 | −92 | 6.40×10¹⁷ |
| 900 | 10¹⁷ | −0.736 | −876 | +309 | −848 | −289 | +370 | 1.06×10¹⁴ |
| 900 | 3×10¹⁷ | −0.662 | −811 | −442 | −795 | −688 | −414 | 2.05×10¹⁴ |
| 900 | 10¹⁸ | −0.570 | −712 | −668 | −698 | −694 | −665 | 6.32×10¹⁴ |
| 900 | 3×10¹⁸ | −0.485 | −617 | −610 | −604 | −610 | −611 | 1.88×10¹⁵ |
| 900 | 10¹⁹ | −0.391 | −513 | −511 | −500 | −507 | −511 | 6.25×10¹⁵ |
| 900 | 3×10¹⁹ | −0.306 | −418 | −416 | −405 | −413 | −416 | 1.86×10¹⁶ |
| 900 | 10²⁰ | −0.210 | −313 | −311 | −300 | −308 | −312 | 6.09×10¹⁶ |
| 900 | 3×10²⁰ | −0.120 | −214 | −213 | −201 | −209 | −214 | 1.72×10¹⁷ |
| 900 | 10²¹ | −0.005 | −95 | −95 | −83 | −91 | −98 | 4.57×10¹⁷ |

With four different tenths of the k-points left out of the fit, the mean S at 300 K and 10¹⁹ electrons per cm³ is −466.8, −466.3, −466.7 and −466.1.

### Limits

The error bar on a Seebeck coefficient from the bands alone is its largest change when a tenth of the k-points is left out of the fit. That covers the sampling alone, and not the functional or the model. U − J is 2.1 eV on Mn d, as fixed by matching HSE06's moment in this compound; 2.8 eV on Co d, as fixed by matching HSE06's moment in this compound; 3.3 eV on Cu d, as fixed by matching HSE06's moment in this compound. The moments were started parallel, which needn't be the lowest order, and the cell ended with 13.0 μB. That state is kept at every temperature. That parts the two spins' edges by 760 meV for holes and 467 meV for electrons. Once heat disorders the moments both spins would count alike, which can double a band's effective density of states and add up to (k/e) ln 2 to the size of its Seebeck coefficient. Any open shell's filling is the one in which the run settled, and wasn't compared with others. No power factor is given. Moments that heat has disordered would scatter the carriers and change their bands, which this calculation leaves out. The holes are so heavy that they may hop, and the Seebeck coefficient of a band then doesn't apply. The electrons are so heavy that they may hop, and the Seebeck coefficient of a band then doesn't apply. The bands are taken as rigid, and as they are at 0 K. Whether the crystal can be doped so far, or survives these temperatures, isn't decided here.
